# Simulated properties of GeRh8Au3, polymorph F2

GeRh8Au3 is treated as an alloy, with no charges. A structure search gave the polymorphs and their orderings their names. “The learned potential” is the interatomic potential of that search. These logs supplement a report on the compound, whose other calculations supply the inputs that aren't derived here.

F2-161, an ordering of polymorph F2, as partly relaxed in r²SCAN+rVV10 with no U, in fractional coordinates:
P1; a 3.862, b 3.865, c 47.937, α 89.9, β 87.7, γ 90.0
Ge 0.001 0.321 0.994
Ge 0.542 0.815 0.913
Ge 0.588 0.817 0.833
Ge 0.118 0.315 0.752
Rh 0.486 0.320 0.034
Rh 0.780 0.839 0.428
Rh 0.823 0.836 0.347
Rh 0.269 0.836 0.468
Rh 0.304 0.841 0.387
Rh 0.227 0.831 0.549
Rh 0.663 0.819 0.672
Rh 0.110 0.812 0.792
Rh 0.707 0.829 0.590
Rh 0.143 0.817 0.711
Rh 0.022 0.817 0.954
Rh 0.188 0.824 0.631
Rh 0.619 0.820 0.752
Rh 0.068 0.816 0.873
Rh 0.752 0.834 0.509
Rh 0.986 0.819 0.034
Rh 0.282 0.338 0.427
Rh 0.324 0.335 0.347
Rh 0.768 0.336 0.468
Rh 0.805 0.340 0.387
Rh 0.503 0.820 0.994
Rh 0.726 0.331 0.549
Rh 0.163 0.322 0.671
Rh 0.608 0.315 0.793
Rh 0.041 0.315 0.914
Rh 0.206 0.329 0.590
Rh 0.643 0.317 0.712
Rh 0.088 0.316 0.833
Rh 0.521 0.316 0.954
Rh 0.686 0.322 0.631
Rh 0.568 0.316 0.873
Rh 0.253 0.333 0.509
Au 0.897 0.824 0.190
Au 0.353 0.836 0.305
Au 0.966 0.324 0.075
Au 0.415 0.824 0.153
Au 0.440 0.324 0.117
Au 0.874 0.828 0.264
Au 0.397 0.323 0.190
Au 0.852 0.334 0.306
Au 0.466 0.824 0.075
Au 0.878 0.322 0.227
Au 0.935 0.824 0.116
Au 0.368 0.332 0.264
Ge has 12 neighbours at 2.69–2.79 Å; Rh has 12 neighbours at 2.69–2.82 Å; Au has 8 to 12 neighbours at 2.58–2.82 Å.

A calculation below may use another cell or other axes, or relax the structure again.

## Thermal expansion and heat capacity of polymorph F2

The phonons here are calculated in the learned interatomic potential that was used for the structure search.

A harmonic crystal doesn't expand. A real one does because its frequencies change with strain, so that straining it can lower the phonons' free energy at the cost of some elastic energy. Two routes are taken. The first expands to first order about the static structure, which gives every direction. The second finds the least of the free energy over several volumes, which also gives the bulk modulus against temperature, but it keeps the static shape of the cell at each volume. Neither includes the change of frequency that the phonons' own amplitudes bring.

Polymorph F2's values are those of ordering F2-161 (P1, 48 atoms) alone. It stands for 100% of the weight at 300 K, which is its own and that of any other orderings that weren't calculated and are assigned to it. It is periodic, so disorder among the sites isn't included.

### Polymorph F2

The ordering (P1, 48 atoms) was taken from DFT and relaxed again in the learned potential, since phonons need a structure at rest in the forces that are used. Its volume went from 14.895 to 14.868 Å³ per atom, a change of −0.2%, and the furthest that an atom moved within the cell was 0.781 Å. The conventional cell is then a = 3.848, b = 3.848 and c = 48.230 Å, with α = 90.0°, β = 87.7° and γ = 90.0°.

The force constants come from moving each of the 48 atoms of the primitive cell by ±0.02 Å along three axes, in a supercell of 3408 atoms whose shortest repeat is 32.9 Å. On a mesh of 16×16×2 wave vectors, which avoids Γ, the frequencies reach 8.34 THz and average 4.53 THz. As interpolated, the lowest is imaginary, at 1.44i THz, and the 0.16% of the modes that are imaginary or under 0.1 THz are left out of every sum.

The softest interpolated modes were calculated again in supercells that hold their wave vectors, which are given in the conventional cell's reciprocal axes.

| q | Atoms in the supercell | Lowest mode as interpolated (THz) | Calculated directly (THz) |
| --- | --- | --- | --- |
| (1/2, 1/2, 0) | 96 | 1.54i | 1.54i |

The mesh's modes are spread as follows, per atom of the crystal. Each mode is divided among the elements by their shares of its kinetic energy.

| Frequency (THz) | All | Rh | Au | Ge |
| --- | --- | --- | --- | --- |
| 0.00 to 0.28 | 0.0013 | 0.0001 | 0.0012 | 0.0000 |
| 0.28 to 0.56 | 0.0122 | 0.0029 | 0.0091 | 0.0001 |
| 0.56 to 0.83 | 0.0161 | 0.0038 | 0.0121 | 0.0002 |
| 0.83 to 1.11 | 0.0355 | 0.0068 | 0.0282 | 0.0005 |
| 1.11 to 1.39 | 0.0376 | 0.0109 | 0.0257 | 0.0009 |
| 1.39 to 1.67 | 0.0539 | 0.0150 | 0.0376 | 0.0013 |
| 1.67 to 1.95 | 0.0790 | 0.0274 | 0.0495 | 0.0022 |
| 1.95 to 2.22 | 0.0677 | 0.0261 | 0.0395 | 0.0022 |
| 2.22 to 2.50 | 0.0879 | 0.0264 | 0.0592 | 0.0023 |
| 2.50 to 2.78 | 0.1195 | 0.0362 | 0.0803 | 0.0031 |
| 2.78 to 3.06 | 0.0872 | 0.0375 | 0.0462 | 0.0035 |
| 3.06 to 3.34 | 0.0996 | 0.0503 | 0.0419 | 0.0074 |
| 3.34 to 3.61 | 0.1329 | 0.0695 | 0.0459 | 0.0176 |
| 3.61 to 3.89 | 0.1570 | 0.0845 | 0.0450 | 0.0275 |
| 3.89 to 4.17 | 0.1730 | 0.1055 | 0.0295 | 0.0380 |
| 4.17 to 4.45 | 0.1990 | 0.1308 | 0.0358 | 0.0324 |
| 4.45 to 4.73 | 0.2125 | 0.1408 | 0.0479 | 0.0238 |
| 4.73 to 5.01 | 0.2080 | 0.1535 | 0.0353 | 0.0191 |
| 5.01 to 5.28 | 0.2138 | 0.1555 | 0.0431 | 0.0152 |
| 5.28 to 5.56 | 0.1688 | 0.1372 | 0.0196 | 0.0119 |
| 5.56 to 5.84 | 0.1354 | 0.1141 | 0.0141 | 0.0072 |
| 5.84 to 6.12 | 0.0813 | 0.0734 | 0.0015 | 0.0064 |
| 6.12 to 6.40 | 0.1121 | 0.1048 | 0.0005 | 0.0068 |
| 6.40 to 6.67 | 0.1870 | 0.1782 | 0.0006 | 0.0083 |
| 6.67 to 6.95 | 0.1559 | 0.1498 | 0.0006 | 0.0056 |
| 6.95 to 7.23 | 0.0706 | 0.0663 | 0.0003 | 0.0041 |
| 7.23 to 7.51 | 0.0379 | 0.0363 | 0.0000 | 0.0016 |
| 7.51 to 7.79 | 0.0347 | 0.0343 | 0.0000 | 0.0004 |
| 7.79 to 8.06 | 0.0133 | 0.0132 | 0.0000 | 0.0001 |
| 8.06 to 8.34 | 0.0042 | 0.0042 | 0.0000 | 0.0000 |

#### Heat capacity and entropy

With x = hν/kT, a mode adds k·x²eˣ/(eˣ − 1)² to the heat capacity, k[x/(eˣ − 1) − ln(1 − e⁻ˣ)] to the entropy, and hν/2 + kT ln(1 − e⁻ˣ) to the free energy. These are averaged over the mesh, and given per atom. The mean square frequency is 23.30 THz², which corresponds to a Debye temperature of (h/k)·√(5⟨ν²⟩/3) = 299 K.

| T (K) | Free energy (meV) | Energy (meV) | Entropy (k) | Cv (k) | Cv (J/(g K)) |
| --- | --- | --- | --- | --- | --- |
| 0 | 28.13 | 28.13 | 0.0000 | 0.0000 | 0.0000 |
| 30 | 28.00 | 28.42 | 0.1623 | 0.3561 | 0.0239 |
| 40 | 27.80 | 28.84 | 0.3011 | 0.6301 | 0.0423 |
| 50 | 27.47 | 29.51 | 0.4737 | 0.9282 | 0.0623 |
| 75 | 25.91 | 32.25 | 0.9806 | 1.5830 | 0.1062 |
| 100 | 23.24 | 36.17 | 1.5013 | 2.0246 | 0.1359 |
| 125 | 19.47 | 40.86 | 1.9855 | 2.3043 | 0.1546 |
| 150 | 14.72 | 46.03 | 2.4227 | 2.4846 | 0.1667 |
| 200 | 2.61 | 57.23 | 3.1690 | 2.6886 | 0.1804 |
| 250 | −12.40 | 69.06 | 3.7813 | 2.7926 | 0.1874 |
| 300 | −29.83 | 81.23 | 4.2961 | 2.8520 | 0.1914 |
| 350 | −49.32 | 93.61 | 4.7387 | 2.8888 | 0.1939 |
| 400 | −70.59 | 106.11 | 5.1262 | 2.9132 | 0.1955 |
| 450 | −93.43 | 118.70 | 5.4703 | 2.9301 | 0.1966 |
| 500 | −117.68 | 131.35 | 5.7797 | 2.9422 | 0.1974 |
| 600 | −169.87 | 156.78 | 6.3177 | 2.9582 | 0.1985 |
| 700 | −226.33 | 182.32 | 6.7745 | 2.9679 | 0.1992 |
| 800 | −286.45 | 207.92 | 7.1712 | 2.9743 | 0.1996 |
| 900 | −349.79 | 233.57 | 7.5218 | 2.9786 | 0.1999 |
| 1000 | −415.99 | 259.25 | 7.8358 | 2.9817 | 0.2001 |

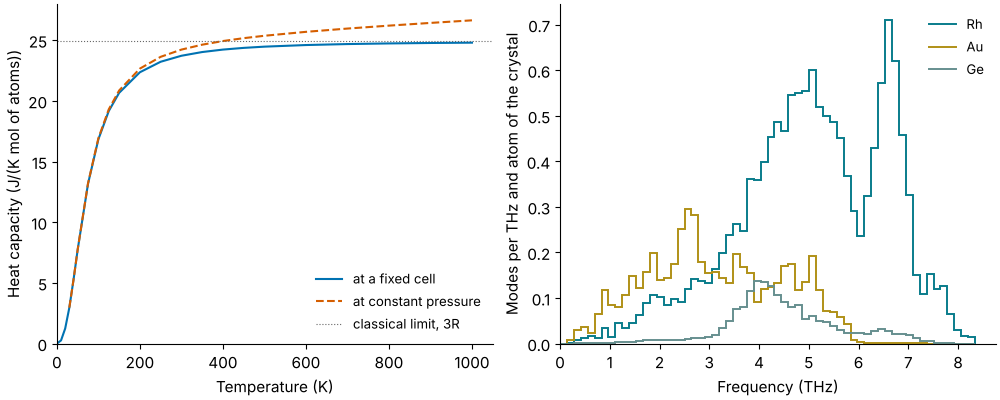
The lattice's heat capacity in F2 (left), and the density of the phonons from which it comes, divided among the elements by their shares of each mode's kinetic energy (right).

#### Stiffness

The cell was strained by ±0.6% in each of the six Voigt directions, with shears as engineering strains, and its atoms were relaxed each time. x, y and z are the Cartesian axes in which the conventional cell's unit vectors are a = (1.000, 0.000, 0.000), b = (0.000, 1.000, −0.001), c = (0.039, 0.001, 0.999). Stresses are in GPa, and positive in tension.

| Strain | xx | yy | zz | yz | xz | xy | Energy (meV/atom) | Largest shift (Å) |
| --- | --- | --- | --- | --- | --- | --- | --- | --- |
| +xx | 1.798 | 1.108 | 0.955 | 0.000 | 0.000 | 0.000 | 0.505 | 0.012 |
| −xx | −1.874 | −1.165 | −1.001 | 0.000 | 0.000 | 0.000 | 0.519 | 0.012 |
| +yy | 1.108 | 1.798 | 0.955 | 0.000 | 0.000 | 0.000 | 0.504 | 0.012 |
| −yy | −1.165 | −1.874 | −1.001 | 0.000 | 0.000 | 0.000 | 0.519 | 0.012 |
| +zz | 0.951 | 0.950 | 1.647 | 0.000 | 0.000 | 0.000 | 0.463 | 0.023 |
| −zz | −1.005 | −1.005 | −1.726 | 0.000 | 0.000 | 0.000 | 0.477 | 0.022 |
| +yz | −0.004 | −0.010 | −0.017 | 0.506 | 0.000 | 0.000 | 0.141 | 0.048 |
| −yz | −0.004 | −0.011 | −0.016 | −0.506 | 0.000 | 0.000 | 0.141 | 0.048 |
| +xz | −0.011 | −0.004 | −0.017 | 0.000 | 0.506 | 0.000 | 0.141 | 0.048 |
| −xz | −0.011 | −0.004 | −0.017 | 0.000 | −0.506 | 0.000 | 0.141 | 0.048 |
| +xy | −0.016 | −0.016 | 0.001 | 0.000 | 0.000 | 0.792 | 0.221 | 0.000 |
| −xy | −0.016 | −0.016 | 0.001 | 0.000 | 0.000 | −0.792 | 0.221 | 0.000 |

Each column of the stiffness is the difference between two such stresses over 0.012. So C₁₁ = (1.798 − (−1.874))/0.012 = 306.0 GPa. Making the matrix symmetric and giving it the relaxed structure's symmetry changes no entry by more than 0.1 GPa.

| C (GPa) | xx | yy | zz | yz | xz | xy |
| --- | --- | --- | --- | --- | --- | --- |
| xx | 306.0 | 189.4 | 163.0 | 0.0 | 0.0 | 0.0 |
| yy | 189.4 | 306.0 | 163.0 | 0.0 | 0.0 | 0.0 |
| zz | 163.0 | 163.0 | 281.1 | −0.1 | 0.0 | 0.0 |
| yz | 0.0 | 0.0 | −0.1 | 84.3 | 0.0 | 0.0 |
| xz | 0.0 | 0.0 | 0.0 | 0.0 | 84.3 | −0.1 |
| xy | 0.0 | 0.0 | 0.0 | 0.0 | −0.1 | 132.0 |

Its least eigenvalue is 84.3 GPa, so it resists every strain. Its inverse is the compliance S, and one over the sum of S's upper left nine entries is the static bulk modulus under even pressure, 212.3 GPa.

#### Grüneisen parameters

The force constants were calculated again in each of the twelve strained cells. A mode with eigenvector e and angular frequency ω then has γᵢ = −⟨e|∂D/∂εᵢ|e⟩/(2ω²) = −∂ln ω/∂εᵢ, where D is the dynamical matrix, and its volume parameter is the mean of γ along x, y and z. The optical modes at Γ are these. Each tensor is given the relaxed structure's symmetry, since a supercell can have less. Modes within 0.005 THz share their mean.

| Mode | THz | Mostly | γ xx | γ yy | γ zz | γ volume |
| --- | --- | --- | --- | --- | --- | --- |
| 4 | 0.50 | Rh 50% | 1.70 | 1.74 | 4.92 | 2.79 |
| 5 | 0.50 | Rh 50% | 1.70 | 1.74 | 4.92 | 2.79 |
| 6 | 0.55 | Au 56% | 1.89 | 1.77 | 5.19 | 2.95 |
| 7 | 0.55 | Au 56% | 1.89 | 1.77 | 5.19 | 2.95 |
| 8 | 0.89 | Rh 57% | 2.21 | 2.11 | 4.11 | 2.81 |
| 9 | 0.97 | Au 49% | 1.85 | 1.86 | 3.49 | 2.40 |
| 10 | 1.03 | Au 60% | 1.97 | 1.96 | 5.27 | 3.07 |
| 11 | 1.03 | Au 60% | 1.97 | 1.96 | 5.27 | 3.07 |
| 12 | 1.03 | Rh 51% | 1.77 | 1.86 | 4.85 | 2.83 |
| 13 | 1.03 | Rh 51% | 1.77 | 1.86 | 4.85 | 2.83 |
| 14 | 1.47 | Au 48% | 1.79 | 1.74 | 5.13 | 2.88 |
| 15 | 1.47 | Au 48% | 1.79 | 1.74 | 5.13 | 2.88 |
| 16 | 1.51 | Au 70% | 2.24 | 2.25 | 6.07 | 3.52 |
| 17 | 1.51 | Au 69% | 2.24 | 2.25 | 6.07 | 3.52 |
| 18 | 1.82 | Au 48% | 1.76 | 1.80 | 4.72 | 2.76 |
| 19 | 1.82 | Au 55% | 1.76 | 1.80 | 4.72 | 2.76 |
| 20 | 1.82 | Au 54% | 1.76 | 1.80 | 4.72 | 2.76 |
| 21 | 1.85 | Rh 53% | 2.22 | 2.25 | 4.16 | 2.88 |
| 22 | 2.08 | Rh 58% | 1.43 | 1.47 | 4.05 | 2.32 |
| 23 | 2.08 | Rh 58% | 1.43 | 1.47 | 4.05 | 2.32 |
| 24 | 2.27 | Au 100% | 2.30 | 2.31 | 8.23 | 4.28 |
| 25 | 2.30 | Au 100% | 2.25 | 2.28 | 8.18 | 4.24 |
| 26 | 2.36 | Rh 69% | 1.50 | 1.51 | 3.92 | 2.31 |
| 27 | 2.36 | Rh 69% | 1.50 | 1.51 | 3.92 | 2.31 |
| 28 | 2.44 | Au 95% | 2.71 | 2.68 | 5.19 | 3.52 |
| 29 | 2.44 | Au 95% | 2.71 | 2.68 | 5.19 | 3.52 |
| 30 | 2.51 | Au 100% | 2.35 | 2.31 | 6.95 | 3.87 |
| 31 | 2.59 | Au 60% | 2.17 | 2.16 | 4.28 | 2.87 |
| 32 | 2.66 | Au 80% | 1.98 | 1.99 | 5.43 | 3.13 |
| 33 | 2.69 | Rh 81% | 1.65 | 1.65 | 4.11 | 2.47 |
| 34 | 2.69 | Rh 82% | 1.65 | 1.65 | 4.11 | 2.47 |
| 35 | 2.69 | Au 89% | 1.65 | 1.65 | 4.11 | 2.47 |
| 36 | 2.76 | Au 99% | 3.02 | 3.04 | 7.18 | 4.41 |
| 37 | 2.76 | Au 99% | 3.02 | 3.04 | 7.18 | 4.41 |
| 38 | 2.77 | Au 58% | 2.01 | 2.04 | 4.44 | 2.83 |
| 39 | 3.08 | Rh 90% | 1.42 | 1.40 | 3.02 | 1.94 |
| 40 | 3.08 | Rh 90% | 1.42 | 1.40 | 3.02 | 1.94 |
| 41 | 3.23 | Rh 89% | 1.95 | 1.97 | 3.33 | 2.42 |
| 42 | 3.23 | Rh 89% | 1.95 | 1.97 | 3.33 | 2.42 |
| 43 | 3.31 | Au 50% | 2.28 | 2.28 | 4.39 | 2.98 |
| 44 | 3.51 | Au 50% | 2.00 | 2.03 | 3.72 | 2.58 |
| 45 | 3.61 | Rh 92% | 1.51 | 1.52 | 2.58 | 1.87 |
| 46 | 3.61 | Rh 92% | 1.51 | 1.52 | 2.58 | 1.87 |
| 47 | 3.86 | Ge 58% | 3.91 | 3.95 | 1.74 | 3.20 |
| 48 | 3.86 | Ge 58% | 3.91 | 3.95 | 1.74 | 3.20 |
| 49 | 3.92 | Au 47% | 2.01 | 2.00 | 3.81 | 2.61 |
| 50 | 4.00 | Ge 58% | 2.10 | 2.07 | 2.83 | 2.33 |
| 51 | 4.00 | Ge 58% | 2.10 | 2.07 | 2.83 | 2.33 |
| 52 | 4.09 | Rh 57% | 2.43 | 2.44 | 2.66 | 2.51 |
| 53 | 4.09 | Rh 57% | 2.43 | 2.44 | 2.66 | 2.51 |
| 54 | 4.10 | Rh 100% | 2.28 | 2.36 | 3.34 | 2.66 |
| 55 | 4.17 | Rh 54% | 3.00 | 2.98 | 2.11 | 2.70 |
| 56 | 4.18 | Rh 54% | 3.00 | 2.98 | 2.11 | 2.70 |
| 57 | 4.21 | Rh 61% | 1.89 | 1.88 | 3.55 | 2.44 |
| 58 | 4.25 | Rh 63% | 2.65 | 2.64 | 2.57 | 2.62 |
| 59 | 4.25 | Rh 62% | 2.65 | 2.64 | 2.57 | 2.62 |
| 60 | 4.30 | Rh 100% | 1.96 | 1.98 | 3.20 | 2.38 |
| 61 | 4.40 | Rh 84% | 1.90 | 1.89 | 2.76 | 2.18 |
| 62 | 4.40 | Rh 85% | 1.90 | 1.89 | 2.76 | 2.18 |
| 63 | 4.62 | Au 87% | 2.92 | 2.91 | 5.03 | 3.62 |
| 64 | 4.66 | Rh 100% | 1.87 | 1.92 | 3.14 | 2.31 |
| 65 | 4.67 | Rh 74% | 1.96 | 1.92 | 2.64 | 2.17 |
| 66 | 4.67 | Rh 74% | 1.96 | 1.92 | 2.64 | 2.17 |
| 67 | 4.70 | Au 89% | 2.88 | 2.89 | 1.55 | 2.44 |
| 68 | 4.70 | Au 89% | 2.88 | 2.89 | 1.55 | 2.44 |
| 69 | 4.70 | Ge 47% | 2.88 | 2.89 | 1.55 | 2.44 |
| 70 | 4.72 | Rh 89% | 1.81 | 1.82 | 2.32 | 1.98 |
| 71 | 4.72 | Rh 90% | 1.81 | 1.82 | 2.32 | 1.98 |
| 72 | 4.74 | Au 89% | 3.38 | 3.39 | 0.86 | 2.54 |
| 73 | 4.74 | Au 89% | 3.38 | 3.39 | 0.86 | 2.54 |
| 74 | 4.78 | Rh 45% | 1.99 | 1.97 | 3.31 | 2.42 |
| 75 | 4.88 | Rh 100% | 1.84 | 1.84 | 3.67 | 2.45 |
| 76 | 4.88 | Ge 39% | 1.84 | 1.84 | 3.67 | 2.45 |
| 77 | 4.94 | Au 62% | 2.83 | 2.82 | 2.78 | 2.81 |
| 78 | 4.94 | Au 49% | 2.83 | 2.82 | 2.78 | 2.81 |
| 79 | 4.94 | Au 51% | 2.83 | 2.82 | 2.78 | 2.81 |
| 80 | 4.97 | Au 49% | 2.68 | 2.69 | 2.27 | 2.55 |
| 81 | 4.97 | Au 50% | 2.68 | 2.69 | 2.27 | 2.55 |
| 82 | 4.97 | Rh 59% | 2.68 | 2.69 | 2.27 | 2.55 |
| 83 | 5.08 | Rh 85% | 4.08 | 3.48 | 0.03 | 2.53 |
| 84 | 5.08 | Rh 86% | 3.61 | 4.39 | −0.24 | 2.59 |
| 85 | 5.10 | Rh 71% | 2.91 | 2.38 | 2.11 | 2.47 |
| 86 | 5.10 | Rh 73% | 2.69 | 2.95 | 1.84 | 2.49 |
| 87 | 5.13 | Rh 98% | 1.60 | 1.64 | 2.33 | 1.86 |
| 88 | 5.13 | Rh 99% | 1.60 | 1.64 | 2.33 | 1.86 |
| 89 | 5.17 | Au 54% | 3.57 | 3.56 | 0.83 | 2.65 |
| 90 | 5.18 | Au 53% | 3.57 | 3.56 | 0.83 | 2.65 |
| 91 | 5.24 | Rh 100% | 1.40 | 1.41 | 2.92 | 1.91 |
| 92 | 5.28 | Rh 69% | 3.71 | 3.66 | 0.32 | 2.56 |
| 93 | 5.28 | Rh 71% | 3.71 | 3.66 | 0.32 | 2.56 |
| 94 | 5.30 | Au 77% | 2.91 | 2.94 | 1.87 | 2.57 |
| 95 | 5.30 | Au 75% | 2.91 | 2.94 | 1.87 | 2.57 |
| 96 | 5.36 | Ge 77% | 1.72 | 1.70 | 3.03 | 2.15 |
| 97 | 5.37 | Rh 99% | 1.59 | 1.60 | 2.33 | 1.84 |
| 98 | 5.37 | Rh 99% | 1.59 | 1.60 | 2.33 | 1.84 |
| 99 | 5.43 | Rh 67% | 1.74 | 1.71 | 2.81 | 2.09 |
| 100 | 5.49 | Rh 95% | 3.64 | 3.64 | 0.24 | 2.51 |
| 101 | 5.49 | Rh 95% | 3.64 | 3.64 | 0.24 | 2.51 |
| 102 | 5.50 | Rh 100% | 1.39 | 1.30 | 2.83 | 1.84 |
| 103 | 5.52 | Rh 100% | 1.54 | 1.53 | 2.47 | 1.84 |
| 104 | 5.52 | Rh 100% | 1.54 | 1.53 | 2.47 | 1.84 |
| 105 | 5.53 | Rh 100% | 1.54 | 1.53 | 2.47 | 1.84 |
| 106 | 5.54 | Rh 100% | 1.18 | 1.54 | 2.81 | 1.85 |
| 107 | 5.54 | Rh 100% | 1.51 | 1.23 | 2.78 | 1.84 |
| 108 | 5.57 | Rh 97% | 1.76 | 1.42 | 2.72 | 1.97 |
| 109 | 5.59 | Rh 100% | 1.13 | 1.61 | 2.62 | 1.79 |
| 110 | 5.60 | Rh 99% | 1.45 | 1.35 | 2.71 | 1.84 |
| 111 | 5.62 | Rh 100% | 1.41 | 1.34 | 2.71 | 1.82 |
| 112 | 5.66 | Rh 93% | 1.38 | 1.43 | 2.66 | 1.82 |
| 113 | 5.71 | Rh 99% | 2.79 | 2.79 | 1.32 | 2.30 |
| 114 | 5.71 | Rh 97% | 2.79 | 2.79 | 1.32 | 2.30 |
| 115 | 5.71 | Rh 97% | 2.79 | 2.79 | 1.32 | 2.30 |
| 116 | 5.90 | Rh 98% | 3.34 | 3.36 | 1.00 | 2.56 |
| 117 | 5.90 | Rh 98% | 3.34 | 3.36 | 1.00 | 2.56 |
| 118 | 6.12 | Rh 98% | 3.15 | 3.17 | 1.29 | 2.53 |
| 119 | 6.12 | Rh 98% | 3.15 | 3.17 | 1.29 | 2.53 |
| 120 | 6.23 | Rh 99% | 1.68 | 1.65 | 2.54 | 1.96 |
| 121 | 6.34 | Rh 99% | 2.96 | 2.96 | 1.47 | 2.46 |
| 122 | 6.34 | Rh 99% | 2.96 | 2.96 | 1.47 | 2.46 |
| 123 | 6.53 | Rh 99% | 2.89 | 2.90 | 1.56 | 2.45 |
| 124 | 6.53 | Rh 99% | 2.89 | 2.90 | 1.56 | 2.45 |
| 125 | 6.65 | Rh 98% | 2.54 | 2.56 | 1.65 | 2.25 |
| 126 | 6.65 | Rh 98% | 2.54 | 2.56 | 1.65 | 2.25 |
| 127 | 6.68 | Rh 99% | 1.73 | 1.73 | 2.49 | 1.98 |
| 128 | 6.69 | Rh 98% | 2.80 | 2.79 | 1.69 | 2.43 |
| 129 | 6.70 | Rh 98% | 2.80 | 2.79 | 1.69 | 2.43 |
| 130 | 6.79 | Rh 99% | 2.84 | 2.85 | 1.70 | 2.46 |
| 131 | 6.79 | Rh 99% | 2.84 | 2.85 | 1.70 | 2.46 |
| 132 | 6.95 | Rh 100% | 1.96 | 1.96 | 2.51 | 2.14 |
| 133 | 6.99 | Rh 100% | 2.03 | 2.05 | 2.56 | 2.21 |
| 134 | 7.05 | Rh 96% | 2.25 | 2.25 | 2.11 | 2.21 |
| 135 | 7.05 | Rh 97% | 2.25 | 2.25 | 2.11 | 2.21 |
| 136 | 7.05 | Rh 94% | 2.25 | 2.25 | 2.11 | 2.21 |
| 137 | 7.25 | Rh 94% | 1.95 | 1.97 | 2.11 | 2.01 |
| 138 | 7.25 | Rh 92% | 1.95 | 1.97 | 2.11 | 2.01 |
| 139 | 7.25 | Rh 92% | 1.95 | 1.97 | 2.11 | 2.01 |
| 140 | 7.44 | Rh 94% | 2.41 | 2.41 | 1.73 | 2.18 |
| 141 | 7.44 | Rh 94% | 2.41 | 2.41 | 1.73 | 2.18 |
| 142 | 7.46 | Rh 94% | 1.67 | 1.69 | 2.45 | 1.94 |
| 143 | 7.61 | Rh 96% | 1.82 | 1.81 | 2.46 | 2.03 |
| 144 | 7.87 | Rh 94% | 1.60 | 1.61 | 2.27 | 1.83 |

Over the whole mesh, with the branches numbered by frequency at each wave vector:

| Branch | Range (THz) | Mean γ | Its standard deviation | Heat capacity at 300 K (k) | Mostly |
| --- | --- | --- | --- | --- | --- |
| 1 | 1.44i to 0.98 | −1.01 | 27.46 | 0.874 | Au 66% |
| 2 | 0.75i to 1.13 | 2.32 | 10.96 | 0.936 | Au 78% |
| 3 | 0.74i to 1.28 | −0.43 | 8.63 | 0.951 | Au 74% |
| 4 | 0.34 to 1.66 | 2.42 | 12.91 | 0.997 | Au 82% |
| 5 | 0.43 to 1.76 | 1.08 | 6.13 | 0.996 | Au 84% |
| 6 | 0.44 to 1.83 | 2.95 | 2.54 | 0.995 | Au 60% |
| 7 | 0.47 to 1.88 | 2.69 | 2.42 | 0.995 | Au 58% |
| 8 | 0.85 to 1.93 | 2.96 | 0.48 | 0.994 | Au 62% |
| 9 | 0.92 to 1.99 | 3.22 | 0.59 | 0.994 | Au 66% |
| 10 | 1.00 to 2.28 | 3.19 | 0.56 | 0.993 | Au 68% |
| 11 | 1.13 to 2.33 | 3.04 | 0.48 | 0.992 | Au 67% |
| 12 | 1.15 to 2.51 | 2.84 | 0.30 | 0.991 | Au 66% |
| 13 | 1.34 to 2.61 | 3.08 | 0.44 | 0.991 | Au 69% |
| 14 | 1.39 to 2.68 | 3.05 | 0.40 | 0.990 | Au 50% |
| 15 | 1.39 to 2.75 | 3.03 | 0.36 | 0.990 | Au 53% |
| 16 | 1.58 to 2.81 | 2.93 | 0.36 | 0.989 | Au 57% |
| 17 | 1.60 to 2.92 | 3.04 | 0.50 | 0.988 | Au 65% |
| 18 | 1.72 to 3.01 | 3.06 | 0.48 | 0.987 | Au 71% |
| 19 | 1.81 to 3.02 | 3.05 | 0.48 | 0.987 | Au 68% |
| 20 | 1.82 to 3.05 | 3.03 | 0.38 | 0.986 | Au 70% |
| 21 | 2.08 to 3.12 | 3.01 | 0.45 | 0.986 | Au 62% |
| 22 | 2.09 to 3.15 | 3.20 | 0.41 | 0.985 | Au 71% |
| 23 | 2.15 to 3.20 | 2.98 | 0.43 | 0.985 | Au 59% |
| 24 | 2.24 to 3.21 | 2.93 | 0.50 | 0.984 | Au 62% |
| 25 | 2.28 to 3.29 | 2.91 | 0.40 | 0.983 | Au 60% |
| 26 | 2.35 to 3.36 | 2.82 | 0.39 | 0.983 | Au 58% |
| 27 | 2.35 to 3.40 | 2.76 | 0.41 | 0.982 | Au 49% |
| 28 | 2.45 to 3.40 | 2.74 | 0.42 | 0.982 | Rh 49% |
| 29 | 2.47 to 3.44 | 2.84 | 0.61 | 0.981 | Au 49% |
| 30 | 2.50 to 3.50 | 2.96 | 0.55 | 0.980 | Au 53% |
| 31 | 2.53 to 3.51 | 3.04 | 0.67 | 0.979 | Au 55% |
| 32 | 2.67 to 3.53 | 2.85 | 0.66 | 0.978 | Rh 49% |
| 33 | 2.68 to 3.55 | 2.79 | 0.62 | 0.978 | Rh 50% |
| 34 | 2.69 to 3.57 | 2.99 | 0.73 | 0.977 | Au 50% |
| 35 | 2.71 to 3.59 | 2.77 | 0.67 | 0.977 | Rh 50% |
| 36 | 2.77 to 3.62 | 2.61 | 0.57 | 0.976 | Rh 52% |
| 37 | 2.78 to 3.66 | 2.62 | 0.48 | 0.975 | Rh 56% |
| 38 | 2.91 to 3.68 | 2.57 | 0.32 | 0.975 | Rh 54% |
| 39 | 3.08 to 3.72 | 2.63 | 0.42 | 0.974 | Rh 54% |
| 40 | 3.10 to 3.75 | 2.61 | 0.54 | 0.973 | Rh 56% |
| 41 | 3.22 to 3.76 | 2.65 | 0.57 | 0.973 | Rh 54% |
| 42 | 3.24 to 3.78 | 2.66 | 0.50 | 0.972 | Rh 53% |
| 43 | 3.29 to 3.81 | 2.52 | 0.54 | 0.971 | Rh 57% |
| 44 | 3.59 to 3.88 | 2.55 | 0.53 | 0.971 | Rh 54% |
| 45 | 3.61 to 3.94 | 2.63 | 0.63 | 0.970 | Rh 53% |
| 46 | 3.64 to 3.98 | 2.50 | 0.45 | 0.969 | Rh 61% |
| 47 | 3.74 to 4.02 | 2.39 | 0.30 | 0.969 | Rh 62% |
| 48 | 3.77 to 4.05 | 2.44 | 0.32 | 0.968 | Rh 56% |
| 49 | 3.80 to 4.11 | 2.43 | 0.38 | 0.968 | Rh 55% |
| 50 | 3.82 to 4.14 | 2.34 | 0.27 | 0.967 | Rh 59% |
| 51 | 3.88 to 4.17 | 2.38 | 0.29 | 0.966 | Rh 57% |
| 52 | 3.92 to 4.18 | 2.36 | 0.25 | 0.966 | Rh 58% |
| 53 | 3.94 to 4.22 | 2.40 | 0.33 | 0.965 | Rh 55% |
| 54 | 3.98 to 4.24 | 2.36 | 0.28 | 0.965 | Rh 58% |
| 55 | 3.99 to 4.28 | 2.36 | 0.28 | 0.964 | Rh 61% |
| 56 | 4.00 to 4.30 | 2.30 | 0.25 | 0.964 | Rh 62% |
| 57 | 4.04 to 4.35 | 2.37 | 0.32 | 0.963 | Rh 57% |
| 58 | 4.07 to 4.39 | 2.28 | 0.25 | 0.963 | Rh 67% |
| 59 | 4.10 to 4.43 | 2.33 | 0.31 | 0.962 | Rh 62% |
| 60 | 4.10 to 4.45 | 2.31 | 0.30 | 0.962 | Rh 61% |
| 61 | 4.12 to 4.50 | 2.32 | 0.30 | 0.961 | Rh 60% |
| 62 | 4.14 to 4.52 | 2.34 | 0.28 | 0.961 | Rh 62% |
| 63 | 4.15 to 4.55 | 2.33 | 0.29 | 0.960 | Rh 62% |
| 64 | 4.17 to 4.61 | 2.35 | 0.35 | 0.959 | Rh 60% |
| 65 | 4.18 to 4.65 | 2.36 | 0.33 | 0.959 | Rh 59% |
| 66 | 4.19 to 4.68 | 2.36 | 0.40 | 0.959 | Rh 62% |
| 67 | 4.20 to 4.69 | 2.41 | 0.44 | 0.958 | Rh 58% |
| 68 | 4.21 to 4.70 | 2.31 | 0.31 | 0.958 | Rh 63% |
| 69 | 4.22 to 4.71 | 2.24 | 0.29 | 0.957 | Rh 72% |
| 70 | 4.24 to 4.72 | 2.22 | 0.30 | 0.957 | Rh 70% |
| 71 | 4.25 to 4.74 | 2.21 | 0.27 | 0.956 | Rh 74% |
| 72 | 4.25 to 4.78 | 2.17 | 0.22 | 0.956 | Rh 76% |
| 73 | 4.27 to 4.80 | 2.20 | 0.25 | 0.955 | Rh 76% |
| 74 | 4.30 to 4.81 | 2.19 | 0.23 | 0.955 | Rh 76% |
| 75 | 4.31 to 4.86 | 2.20 | 0.21 | 0.954 | Rh 72% |
| 76 | 4.31 to 4.91 | 2.24 | 0.30 | 0.954 | Rh 72% |
| 77 | 4.32 to 4.93 | 2.23 | 0.25 | 0.953 | Rh 70% |
| 78 | 4.33 to 4.98 | 2.20 | 0.23 | 0.953 | Rh 78% |
| 79 | 4.35 to 5.00 | 2.20 | 0.27 | 0.952 | Rh 78% |
| 80 | 4.36 to 5.03 | 2.26 | 0.43 | 0.952 | Rh 74% |
| 81 | 4.47 to 5.03 | 2.20 | 0.27 | 0.951 | Rh 81% |
| 82 | 4.49 to 5.04 | 2.20 | 0.30 | 0.951 | Rh 76% |
| 83 | 4.51 to 5.07 | 2.27 | 0.38 | 0.950 | Rh 73% |
| 84 | 4.54 to 5.08 | 2.19 | 0.22 | 0.950 | Rh 78% |
| 85 | 4.62 to 5.12 | 2.33 | 0.45 | 0.949 | Rh 68% |
| 86 | 4.65 to 5.13 | 2.24 | 0.33 | 0.949 | Rh 75% |
| 87 | 4.70 to 5.13 | 2.21 | 0.19 | 0.948 | Rh 76% |
| 88 | 4.73 to 5.19 | 2.30 | 0.32 | 0.948 | Rh 70% |
| 89 | 4.80 to 5.21 | 2.31 | 0.35 | 0.947 | Rh 72% |
| 90 | 4.81 to 5.24 | 2.29 | 0.30 | 0.947 | Rh 70% |
| 91 | 4.88 to 5.26 | 2.21 | 0.26 | 0.946 | Rh 76% |
| 92 | 4.94 to 5.31 | 2.28 | 0.37 | 0.946 | Rh 77% |
| 93 | 4.96 to 5.32 | 2.32 | 0.32 | 0.945 | Rh 73% |
| 94 | 5.04 to 5.36 | 2.30 | 0.36 | 0.944 | Rh 73% |
| 95 | 5.05 to 5.36 | 2.26 | 0.27 | 0.944 | Rh 75% |
| 96 | 5.11 to 5.39 | 2.20 | 0.24 | 0.943 | Rh 81% |
| 97 | 5.15 to 5.47 | 2.25 | 0.27 | 0.942 | Rh 79% |
| 98 | 5.20 to 5.56 | 2.28 | 0.29 | 0.941 | Rh 79% |
| 99 | 5.22 to 5.59 | 2.31 | 0.32 | 0.941 | Rh 77% |
| 100 | 5.27 to 5.61 | 2.20 | 0.16 | 0.940 | Rh 85% |
| 101 | 5.35 to 5.62 | 2.33 | 0.32 | 0.939 | Rh 75% |
| 102 | 5.38 to 5.66 | 2.29 | 0.27 | 0.938 | Rh 75% |
| 103 | 5.42 to 5.67 | 2.27 | 0.19 | 0.938 | Rh 85% |
| 104 | 5.44 to 5.73 | 2.28 | 0.25 | 0.937 | Rh 81% |
| 105 | 5.47 to 5.76 | 2.27 | 0.22 | 0.936 | Rh 81% |
| 106 | 5.48 to 5.79 | 2.35 | 0.32 | 0.935 | Rh 79% |
| 107 | 5.55 to 5.81 | 2.32 | 0.34 | 0.934 | Rh 78% |
| 108 | 5.56 to 5.86 | 2.21 | 0.18 | 0.933 | Rh 91% |
| 109 | 5.57 to 6.00 | 2.20 | 0.12 | 0.932 | Rh 90% |
| 110 | 5.61 to 6.04 | 2.22 | 0.13 | 0.931 | Rh 89% |
| 111 | 5.62 to 6.35 | 2.25 | 0.13 | 0.929 | Rh 92% |
| 112 | 5.64 to 6.39 | 2.21 | 0.12 | 0.928 | Rh 90% |
| 113 | 5.64 to 6.44 | 2.24 | 0.12 | 0.927 | Rh 90% |
| 114 | 5.69 to 6.48 | 2.26 | 0.09 | 0.926 | Rh 91% |
| 115 | 5.73 to 6.48 | 2.25 | 0.12 | 0.924 | Rh 92% |
| 116 | 5.85 to 6.50 | 2.29 | 0.12 | 0.922 | Rh 91% |
| 117 | 5.91 to 6.52 | 2.31 | 0.10 | 0.921 | Rh 93% |
| 118 | 6.03 to 6.65 | 2.36 | 0.08 | 0.920 | Rh 95% |
| 119 | 6.12 to 6.68 | 2.34 | 0.08 | 0.919 | Rh 94% |
| 120 | 6.19 to 6.68 | 2.29 | 0.10 | 0.918 | Rh 94% |
| 121 | 6.22 to 6.77 | 2.28 | 0.08 | 0.917 | Rh 93% |
| 122 | 6.23 to 6.80 | 2.34 | 0.07 | 0.916 | Rh 96% |
| 123 | 6.26 to 6.86 | 2.31 | 0.07 | 0.915 | Rh 95% |
| 124 | 6.29 to 6.89 | 2.32 | 0.07 | 0.914 | Rh 96% |
| 125 | 6.32 to 6.90 | 2.28 | 0.07 | 0.913 | Rh 94% |
| 126 | 6.35 to 6.95 | 2.29 | 0.08 | 0.912 | Rh 94% |
| 127 | 6.39 to 6.99 | 2.27 | 0.08 | 0.911 | Rh 94% |
| 128 | 6.45 to 7.01 | 2.26 | 0.09 | 0.910 | Rh 95% |
| 129 | 6.47 to 7.02 | 2.25 | 0.08 | 0.910 | Rh 96% |
| 130 | 6.48 to 7.07 | 2.27 | 0.08 | 0.909 | Rh 98% |
| 131 | 6.49 to 7.11 | 2.28 | 0.08 | 0.909 | Rh 98% |
| 132 | 6.52 to 7.13 | 2.24 | 0.06 | 0.908 | Rh 98% |
| 133 | 6.54 to 7.16 | 2.23 | 0.06 | 0.907 | Rh 97% |
| 134 | 6.59 to 7.18 | 2.23 | 0.09 | 0.906 | Rh 97% |
| 135 | 6.62 to 7.18 | 2.20 | 0.09 | 0.906 | Rh 97% |
| 136 | 6.64 to 7.20 | 2.16 | 0.11 | 0.905 | Rh 99% |
| 137 | 6.64 to 7.22 | 2.17 | 0.09 | 0.904 | Rh 96% |
| 138 | 6.66 to 7.28 | 2.10 | 0.10 | 0.903 | Rh 91% |
| 139 | 6.68 to 7.29 | 2.07 | 0.06 | 0.902 | Rh 91% |
| 140 | 6.78 to 7.42 | 2.08 | 0.06 | 0.900 | Rh 93% |
| 141 | 7.26 to 7.49 | 2.07 | 0.09 | 0.892 | Rh 96% |
| 142 | 7.39 to 7.88 | 2.04 | 0.06 | 0.887 | Rh 99% |
| 143 | 7.55 to 7.99 | 1.96 | 0.06 | 0.883 | Rh 99% |
| 144 | 7.59 to 8.34 | 1.99 | 0.10 | 0.878 | Rh 99% |

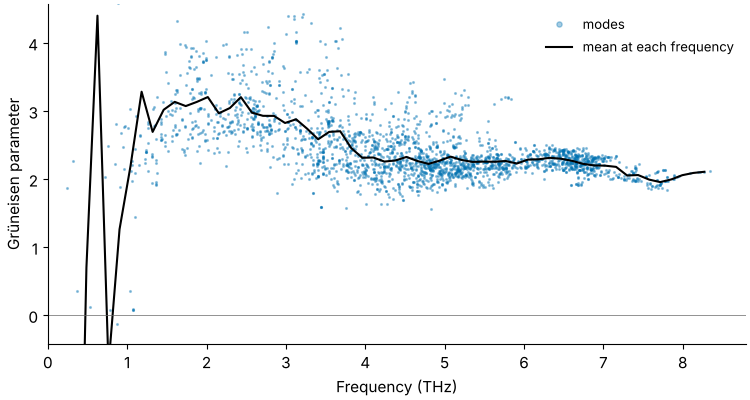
The volume Grüneisen parameters of 2,500 modes of F2 picked at random from the mesh, of which 34 lie outside the plot. A positive one softens as the crystal swells. Modes with a negative one hold 1.0% of the heat capacity at 300 K.

#### Expansion to first order

Warming at a fixed cell builds up a thermal pressure, positive in compression, whose slope with temperature is Σ c·γᵢ/V over the modes, where c is a mode's heat capacity. Letting the cell yield turns that into α = S·Σ c·γ/V. At 300 K, Cv = 2.8520 k per atom and V = 14.868 Å³ per atom, so Cv/V = 2.6484 MPa/K.

| Direction | γ, weighted by heat capacity | Thermal pressure's slope (MPa/K) | α (10⁻⁶/K) |
| --- | --- | --- | --- |
| xx | 2.407 | 6.375 | 8.95 |
| yy | 2.407 | 6.375 | 8.95 |
| zz | 2.366 | 6.265 | 11.91 |
| yz | 0.000 | 0.000 | 0.01 |
| xz | 0.000 | 0.000 | 0.00 |
| xy | 0.000 | 0.000 | 0.00 |

The first three add up to a volume coefficient of 29.8×10⁻⁶/K, and the shears are engineering strains. The tensor's principal values are 9.0, 9.0, 11.9×10⁻⁶/K. Zero-point motion alone swells the static cell by 0.33% in volume. The heat capacity at constant pressure adds T·V·α·C·α, which is 0.0610 k per atom at 300 K.

| T (K) | γ = αBV/Cv | α along a (10⁻⁶/K) | along b | along c | α volume | Volume over the static one (%) | Cp (J/(K mol of atoms)) |
| --- | --- | --- | --- | --- | --- | --- | --- |
| 30 | 2.369 | 0.54 | 0.54 | 2.61 | 3.69 | 0.336 | 2.962 |
| 40 | 2.477 | 1.33 | 1.33 | 4.16 | 6.83 | 0.342 | 5.243 |
| 50 | 2.483 | 2.30 | 2.30 | 5.47 | 10.08 | 0.350 | 7.727 |
| 75 | 2.448 | 4.55 | 4.55 | 7.85 | 16.95 | 0.384 | 13.203 |
| 100 | 2.425 | 6.09 | 6.08 | 9.29 | 21.47 | 0.433 | 16.921 |
| 125 | 2.412 | 7.06 | 7.06 | 10.18 | 24.31 | 0.490 | 19.300 |
| 150 | 2.404 | 7.69 | 7.68 | 10.75 | 26.12 | 0.553 | 20.853 |
| 200 | 2.396 | 8.39 | 8.39 | 11.39 | 28.17 | 0.690 | 22.656 |
| 250 | 2.392 | 8.75 | 8.75 | 11.72 | 29.22 | 0.834 | 23.625 |
| 300 | 2.390 | 8.95 | 8.95 | 11.90 | 29.81 | 0.981 | 24.220 |
| 350 | 2.388 | 9.08 | 9.08 | 12.02 | 30.18 | 1.131 | 24.625 |
| 400 | 2.388 | 9.16 | 9.16 | 12.09 | 30.42 | 1.283 | 24.926 |
| 450 | 2.387 | 9.22 | 9.22 | 12.14 | 30.59 | 1.435 | 25.163 |
| 500 | 2.387 | 9.26 | 9.26 | 12.18 | 30.71 | 1.589 | 25.360 |
| 600 | 2.386 | 9.32 | 9.32 | 12.23 | 30.87 | 1.897 | 25.684 |
| 700 | 2.386 | 9.35 | 9.35 | 12.26 | 30.97 | 2.206 | 25.954 |
| 800 | 2.385 | 9.37 | 9.37 | 12.28 | 31.03 | 2.516 | 26.195 |
| 900 | 2.385 | 9.39 | 9.39 | 12.30 | 31.08 | 2.827 | 26.419 |
| 1000 | 2.385 | 9.40 | 9.40 | 12.31 | 31.11 | 3.137 | 26.632 |

Under 30 K the mesh is too coarse for the few modes that count.

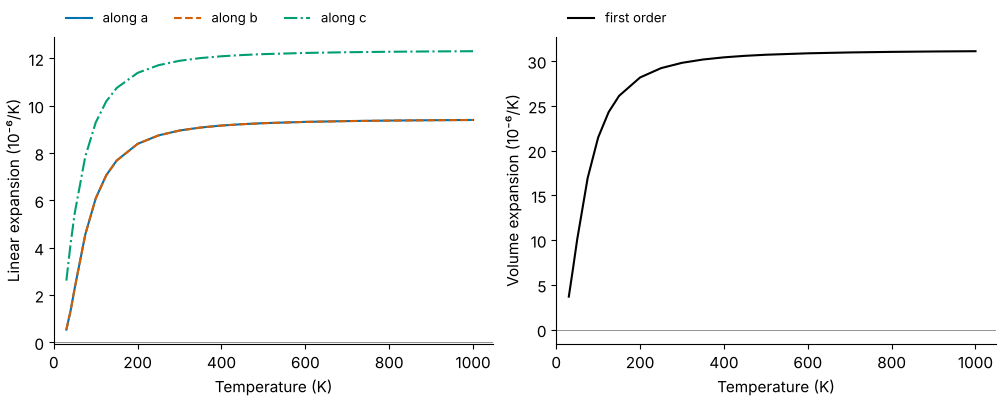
The coefficients of thermal expansion of F2, along the conventional cell's axes to first order (left) and of its volume (right).

#### The quasi-harmonic approximation over volume

At each of these volumes the cell's shape and the atoms were relaxed in the static potential, and the phonons were calculated again. Energies are in meV per atom, the static one being measured from the static minimum.

| Change (%) | Volume (Å³/atom) | Static energy | Static pressure (GPa) | Lowest mode (THz) | Mean (THz) | Phonons' free energy at 0 K | 300 K | 600 K | 900 K | In the fit |
| --- | --- | --- | --- | --- | --- | --- | --- | --- | --- | --- |
| −3.5 | 14.348 | 13.10 | 8.404 | 1.28i | 4.913 | 30.49 | −22.77 | −156.06 | −329.06 | no |
| −2.0 | 14.571 | 4.13 | 4.556 | 1.33i | 4.750 | 29.47 | −25.81 | −162.03 | −338.05 | no |
| −1.0 | 14.719 | 1.01 | 2.198 | 1.39i | 4.640 | 28.79 | −28.02 | −166.41 | −344.67 | no |
| 0.0 | 14.868 | 0.00 | 0.000 | 1.44i | 4.533 | 28.13 | −29.83 | −169.87 | −349.79 | no |
| 1.0 | 15.017 | 0.96 | −2.049 | 1.49i | 4.428 | 27.47 | −31.72 | −173.49 | −355.16 | no |
| 2.0 | 15.165 | 3.76 | −3.957 | 1.55i | 4.325 | 26.84 | −33.56 | −176.99 | −360.31 | no |
| 3.5 | 15.388 | 11.12 | −6.576 | 1.60i | 4.177 | 25.93 | −36.38 | −182.41 | −368.34 | no |
| 5.0 | 15.611 | 21.94 | −8.920 | 1.65i | 4.034 | 25.04 | −39.30 | −188.04 | −376.71 | no |
| 7.0 | 15.909 | 41.10 | −11.647 | 1.71i | 3.852 | 23.92 | −43.10 | −195.32 | −387.46 | no |
| 9.5 | 16.281 | 71.49 | −14.448 | 1.75i | 3.640 | 22.61 | −48.28 | −205.43 | −402.54 | no |

Modes that are imaginary or under 0.1 THz are left out of the sums, and take their entropy with them. So the fit uses the longest run of volumes round the static one in which a real lowest mode keeps a third of its frequency, the share that is left out changes by under 0.05%, the cell relaxed, and the results lie on smooth curves.

Fewer than five volumes remain, or the least free energy lies outside them even at 0 K, so this route gives no value.

#### Error bars

The first-order calculation was repeated with a supercell of 1728 atoms, a mesh of 12×12×2 and strains of ±1.0%. Its lowest mode is 1.38i THz. At 300 K the two runs give the following.

| Run | α along a (10⁻⁶/K) | along b | along c | α volume | γ = αBV/Cv | Static B (GPa) | Cp (J/(K mol of atoms)) | Entropy (J/(K mol of atoms)) |
| --- | --- | --- | --- | --- | --- | --- | --- | --- |
| Main | 8.95 | 8.95 | 11.90 | 29.81 | 2.39 | 212.31 | 24.22 | 35.72 |
| Repeated | 8.59 | 8.59 | 12.55 | 29.74 | 2.38 | 212.38 | 24.22 | 35.75 |

| Value | Source | Arithmetic | Change |
| --- | --- | --- | --- |
| Volume expansion, first order (10⁻⁶/K) | supercell, mesh and strain | 29.74 − 29.81 | −0.07 |
| Grüneisen parameter, αBV/Cv | supercell, mesh and strain | 2.38 − 2.39 | −0.01 |
| Cp (J/(K mol of atoms)) | supercell, mesh and strain | 24.22 − 24.22 | 0.00 |
| Cp (J/(K mol of atoms)) | the expansion's bar | 2 × 0.07/29.81 × 0.51, which is Cp − Cv | 0.00 |
| Vibrational entropy (J/(K mol of atoms)) | supercell, mesh and strain | 35.75 − 35.72 | 0.03 |
| Static bulk modulus (GPa) | supercell, mesh and strain | 212.38 − 212.31 | 0.07 |

A value's bar is the root of the sum of the squares of its changes, and at least one in the last place that is printed.

### The polymorph's values

| At 300 K | Value | Error bar | The bar covers |
| --- | --- | --- | --- |
| Volume expansion, first order (10⁻⁶/K) | 29.8 | ±0.1 | supercell, mesh and strain |
| Grüneisen parameter, αBV/Cv | 2.39 | ±0.01 | supercell, mesh and strain |
| Cp (J/(K mol of atoms)) | 24.22 | ±0.01 | supercell, mesh and strain; the expansion's bar |
| Vibrational entropy (J/(K mol of atoms)) | 35.72 | ±0.03 | supercell, mesh and strain |
| Static bulk modulus (GPa) | 212.3 | ±0.1 | supercell, mesh and strain |
| Cp (J/(g K)) | 0.195 | ±0.001 | supercell, mesh and strain; the expansion's bar |
| Debye temperature of the hot limit, from the mean square frequency (K) | 299 | not calculated | nothing |

The linear expansion of F2 at 300 K, to first order and in 10⁻⁶/K, is:

| Run | Along a | Along b | Along c | Least principal value | Middle | Greatest |
| --- | --- | --- | --- | --- | --- | --- |
| Main | 9.0 | 9.0 | 11.9 | 9.0 | 9.0 | 11.9 |
| Repeated with other settings | 8.6 | 8.6 | 12.5 | 8.6 | 8.6 | 12.6 |

As a test, six supercells were drawn from the harmonic phonons' own distribution of displacements, with zero-point motion. This is the rms force that the harmonic constants miss in them, as a share of the whole, at the first of 100, 300 and 600 K where it passes 40%. The test's supercell is smaller than the phonons', and has harmonic constants of its own. A large share need not shift an element's mean frequency much.

| T (K) | All atoms of F2 | Rh | Au | Ge |
| --- | --- | --- | --- | --- |
| 600 | 35% | 29% | 45% | 45% |

No bar covers anharmonicity beyond the quasi-harmonic level or the functional's error. For F2 the route over volume gave too little to compare with, so the expansion's bar lacks the two theories' difference, which may be its largest part. For these phonons DFT's structure of F2 was relaxed afresh in the learned potential, which changed it by −0.2% in volume and up to 0.78 Å in an atom's place. The phonons are those of the result, which can differ from the search's structure too. With the force constants interpolated between the supercell's own wave vectors, F2 has imaginary modes down to 1.54i THz, which are left out of any sum that meets them. At q = (1/2, 1/2, 0) in the conventional cell's reciprocal axes, interpolation gives 1.54i THz, and a supercell that holds that wave vector gives 1.54i THz. So the structure may distort when cold, and values that hang on the lowest modes are unsure. For Au in F2 45% of the rms force isn't harmonic at 600 K, so that element's motion is rough from there. Values above room temperature assume that the phase survives. The electrons' heat capacity is left out.

## Thermal conductivity of the lattice of polymorph F2

The phonons here are calculated in the learned interatomic potential that was used for the structure search.

Phonons carry heat in two ways. Each mode travels as a particle until it is scattered, which gives κ = Σ c·v·v·τ/V from its heat capacity c, group velocity v and lifetime τ. Where branches lie closer together than their widths, heat also passes between them like a wave. That second part, the coherence, comes from the terms of the Green–Kubo formula that join two different branches at one wave vector, each weighted by a Lorentzian of their difference in frequency with the sum of their widths. It is negligible in simple crystals, but its share grows with temperature, and it can dominate in large or soft cells. Both need the modes' widths, and so the cubic part of the energy.

Polymorph F2's values are those of ordering F2-161 (P1, 48 atoms) alone. It stands for 100% of the weight at 300 K, which is its own and that of any other orderings that weren't calculated and are assigned to it. It is periodic, so disorder among the sites isn't included.

### Polymorph F2

The structure (48 atoms in the primitive cell) is at rest in the potential, and its harmonic constants come from a supercell of 3408 atoms.

#### How anharmonic it is

Six supercells were drawn at each temperature from the harmonic phonons' own distribution of displacements, with zero-point motion and without modes under 0.3 THz. The measure is the rms of the force that the harmonic constants miss, over the rms of the whole force. The test's supercell is smaller than the phonons', and has harmonic constants of its own. Perturbation theory is taken here to be rough where that passes 0.4.

| T (K) | All atoms | Rh | Au | Ge |
| --- | --- | --- | --- | --- |
| 100 | 0.142 | 0.128 | 0.172 | 0.195 |
| 300 | 0.224 | 0.196 | 0.287 | 0.275 |
| 600 | 0.350 | 0.290 | 0.454 | 0.453 |

#### Third-order force constants

Each atom of the primitive cell was moved by ±0.03 Å along each axis, together with each atom within 5.62 Å of it, in a supercell of 480 atoms. That took 90,288 supercells. From the force F on a third atom, Φ = −[F(+,+) − F(+,−) − F(−,+) + F(−,−)]/(4h²), where h is the step. The constants were kept for the 68,580 ordered sets of three atoms, the first in the primitive cell, that all lie within that range of one another. They should not depend on the order of the three, and averaging over the orders changed them by 1.07%. They should also sum to zero over any one atom, since moving the whole crystal costs nothing. The cut-off breaks that rule slightly, and restoring it changed them by 1.56%.

#### Widths

A mode decays into two others, or merges with one, at a rate given by the golden rule, and its width is that rate over 2π. The sum runs over a mesh of 128 wave vectors, of which 45 are distinct, with tetrahedra for the conservation of energy. Natural isotopes add a width that doesn't depend on temperature. Widths here are full widths in THz, and a lifetime is τ = 1/(2π × width). These are the optical modes at Γ. The rule fails for a mode that is wider than its frequency, and overstates the isotopes' width in a flat branch.

| Mode | THz | Width at 100 K | 300 K | 600 K | From isotopes | Lifetime at 300 K (ps) |
| --- | --- | --- | --- | --- | --- | --- |
| 4 | 0.50 | 0.0020 | 0.0071 | 0.0144 | 0.0000 | 22.6 |
| 5 | 0.50 | 0.0020 | 0.0072 | 0.0147 | 0.0000 | 22.1 |
| 6 | 0.55 | 0.0024 | 0.0082 | 0.0167 | 0.0000 | 19.3 |
| 7 | 0.55 | 0.0023 | 0.0081 | 0.0165 | 0.0000 | 19.6 |
| 8 | 0.89 | 0.0047 | 0.0147 | 0.0296 | 0.0000 | 10.8 |
| 9 | 0.97 | 0.0032 | 0.0101 | 0.0204 | 0.0000 | 15.7 |
| 10 | 1.03 | 0.0102 | 0.0342 | 0.0692 | 0.0000 | 4.65 |
| 11 | 1.03 | 0.0108 | 0.0359 | 0.0726 | 0.0000 | 4.44 |
| 12 | 1.03 | 0.0076 | 0.0264 | 0.0537 | 0.0000 | 6.03 |
| 13 | 1.03 | 0.0076 | 0.0263 | 0.0534 | 0.0000 | 6.06 |
| 14 | 1.47 | 0.0151 | 0.0513 | 0.1040 | 0.0000 | 3.10 |
| 15 | 1.47 | 0.0149 | 0.0505 | 0.1025 | 0.0000 | 3.15 |
| 16 | 1.51 | 0.0234 | 0.0776 | 0.1570 | 0.0000 | 2.05 |
| 17 | 1.51 | 0.0233 | 0.0774 | 0.1565 | 0.0000 | 2.06 |
| 18 | 1.82 | 0.0153 | 0.0491 | 0.0990 | 0.0000 | 3.24 |
| 19 | 1.82 | 0.0255 | 0.0858 | 0.1739 | 0.0000 | 1.85 |
| 20 | 1.82 | 0.0246 | 0.0821 | 0.1663 | 0.0000 | 1.94 |
| 21 | 1.85 | 0.0077 | 0.0259 | 0.0525 | 0.0000 | 6.13 |
| 22 | 2.08 | 0.0175 | 0.0616 | 0.1254 | 0.0000 | 2.58 |
| 23 | 2.08 | 0.0176 | 0.0618 | 0.1259 | 0.0000 | 2.57 |
| 24 | 2.27 | 0.1481 | 0.4586 | 0.9201 | 0.0000 | 0.347 |
| 25 | 2.30 | 0.0980 | 0.3019 | 0.6054 | 0.0000 | 0.527 |
| 26 | 2.36 | 0.0163 | 0.0592 | 0.1210 | 0.0000 | 2.69 |
| 27 | 2.36 | 0.0164 | 0.0595 | 0.1215 | 0.0000 | 2.67 |
| 28 | 2.44 | 0.0470 | 0.1499 | 0.3018 | 0.0000 | 1.06 |
| 29 | 2.44 | 0.0469 | 0.1498 | 0.3016 | 0.0000 | 1.06 |
| 30 | 2.51 | 0.0642 | 0.2060 | 0.4148 | 0.0000 | 0.773 |
| 31 | 2.59 | 0.0231 | 0.0734 | 0.1478 | 0.0000 | 2.17 |
| 32 | 2.66 | 0.0339 | 0.1069 | 0.2150 | 0.0000 | 1.49 |
| 33 | 2.69 | 0.0195 | 0.0711 | 0.1453 | 0.0000 | 2.24 |
| 34 | 2.69 | 0.0193 | 0.0707 | 0.1445 | 0.0000 | 2.25 |
| 35 | 2.69 | 0.0348 | 0.1112 | 0.2239 | 0.0000 | 1.43 |
| 36 | 2.76 | 0.0718 | 0.2271 | 0.4567 | 0.0000 | 0.701 |
| 37 | 2.76 | 0.0720 | 0.2276 | 0.4578 | 0.0000 | 0.699 |
| 38 | 2.77 | 0.0307 | 0.0973 | 0.1959 | 0.0000 | 1.63 |
| 39 | 3.08 | 0.0172 | 0.0642 | 0.1315 | 0.0000 | 2.48 |
| 40 | 3.08 | 0.0172 | 0.0641 | 0.1314 | 0.0000 | 2.48 |
| 41 | 3.23 | 0.0336 | 0.1217 | 0.2485 | 0.0001 | 1.31 |
| 42 | 3.23 | 0.0331 | 0.1188 | 0.2424 | 0.0001 | 1.34 |
| 43 | 3.31 | 0.0385 | 0.1184 | 0.2375 | 0.0001 | 1.34 |
| 44 | 3.51 | 0.0262 | 0.0802 | 0.1609 | 0.0001 | 1.98 |
| 45 | 3.61 | 0.0133 | 0.0470 | 0.0957 | 0.0003 | 3.36 |
| 46 | 3.61 | 0.0133 | 0.0471 | 0.0960 | 0.0003 | 3.35 |
| 47 | 3.86 | 0.0526 | 0.1686 | 0.3397 | 0.0058 | 0.913 |
| 48 | 3.86 | 0.0527 | 0.1687 | 0.3400 | 0.0091 | 0.895 |
| 49 | 3.92 | 0.0294 | 0.0890 | 0.1782 | 0.0004 | 1.78 |
| 50 | 4.00 | 0.0633 | 0.2050 | 0.4136 | 0.0047 | 0.759 |
| 51 | 4.00 | 0.0634 | 0.2052 | 0.4139 | 0.0047 | 0.758 |
| 52 | 4.09 | 0.0600 | 0.1931 | 0.3893 | 0.0053 | 0.802 |
| 53 | 4.09 | 0.0598 | 0.1925 | 0.3880 | 0.0048 | 0.807 |
| 54 | 4.10 | 0.0495 | 0.1744 | 0.3550 | 0.0000 | 0.913 |
| 55 | 4.17 | 0.0537 | 0.1728 | 0.3483 | 0.0055 | 0.893 |
| 56 | 4.18 | 0.0533 | 0.1713 | 0.3453 | 0.0049 | 0.903 |
| 57 | 4.21 | 0.0241 | 0.0751 | 0.1509 | 0.0008 | 2.10 |
| 58 | 4.25 | 0.0511 | 0.1619 | 0.3258 | 0.0032 | 0.964 |
| 59 | 4.25 | 0.0511 | 0.1620 | 0.3262 | 0.0032 | 0.963 |
| 60 | 4.30 | 0.0494 | 0.1689 | 0.3430 | 0.0000 | 0.942 |
| 61 | 4.40 | 0.0508 | 0.1638 | 0.3303 | 0.0011 | 0.965 |
| 62 | 4.40 | 0.0509 | 0.1643 | 0.3313 | 0.0011 | 0.962 |
| 63 | 4.62 | 0.0890 | 0.2564 | 0.5108 | 0.0005 | 0.620 |
| 64 | 4.66 | 0.0659 | 0.2127 | 0.4291 | 0.0000 | 0.748 |
| 65 | 4.67 | 0.0773 | 0.2425 | 0.4878 | 0.0017 | 0.652 |
| 66 | 4.67 | 0.0773 | 0.2425 | 0.4877 | 0.0018 | 0.652 |
| 67 | 4.70 | 0.0379 | 0.1082 | 0.2153 | 0.0001 | 1.47 |
| 68 | 4.70 | 0.0375 | 0.1070 | 0.2130 | 0.0001 | 1.49 |
| 69 | 4.70 | 0.0516 | 0.1567 | 0.3140 | 0.0050 | 0.984 |
| 70 | 4.72 | 0.0159 | 0.0503 | 0.1012 | 0.0004 | 3.14 |
| 71 | 4.72 | 0.0160 | 0.0507 | 0.1022 | 0.0005 | 3.10 |
| 72 | 4.74 | 0.0546 | 0.1577 | 0.3143 | 0.0001 | 1.01 |
| 73 | 4.74 | 0.0546 | 0.1576 | 0.3142 | 0.0001 | 1.01 |
| 74 | 4.78 | 0.0611 | 0.1803 | 0.3603 | 0.0059 | 0.855 |
| 75 | 4.88 | 0.0449 | 0.1446 | 0.2915 | 0.0000 | 1.10 |
| 76 | 4.88 | 0.0749 | 0.2151 | 0.4285 | 0.0021 | 0.733 |
| 77 | 4.94 | 0.1059 | 0.3015 | 0.6000 | 0.0016 | 0.525 |
| 78 | 4.94 | 0.0891 | 0.2616 | 0.5225 | 0.0002 | 0.608 |
| 79 | 4.94 | 0.0899 | 0.2637 | 0.5264 | 0.0002 | 0.603 |
| 80 | 4.97 | 0.0840 | 0.2463 | 0.4918 | 0.0002 | 0.646 |
| 81 | 4.97 | 0.0859 | 0.2514 | 0.5020 | 0.0002 | 0.632 |
| 82 | 4.97 | 0.0717 | 0.2102 | 0.4195 | 0.0028 | 0.747 |
| 83 | 5.08 | 0.0212 | 0.0629 | 0.1258 | 0.0001 | 2.53 |
| 84 | 5.08 | 0.0147 | 0.0427 | 0.0852 | 0.0000 | 3.73 |
| 85 | 5.10 | 0.0690 | 0.2075 | 0.4155 | 0.0004 | 0.765 |
| 86 | 5.10 | 0.0607 | 0.1823 | 0.3649 | 0.0003 | 0.872 |
| 87 | 5.13 | 0.0081 | 0.0257 | 0.0517 | 0.0001 | 6.19 |
| 88 | 5.13 | 0.0067 | 0.0215 | 0.0433 | 0.0000 | 7.40 |
| 89 | 5.17 | 0.0331 | 0.0928 | 0.1845 | 0.0000 | 1.71 |
| 90 | 5.18 | 0.0341 | 0.0960 | 0.1909 | 0.0000 | 1.66 |
| 91 | 5.24 | 0.0529 | 0.1552 | 0.3099 | 0.0000 | 1.03 |
| 92 | 5.28 | 0.0170 | 0.0480 | 0.0955 | 0.0000 | 3.31 |
| 93 | 5.28 | 0.0155 | 0.0439 | 0.0873 | 0.0000 | 3.63 |
| 94 | 5.30 | 0.0540 | 0.1538 | 0.3062 | 0.0000 | 1.03 |
| 95 | 5.30 | 0.0528 | 0.1504 | 0.2993 | 0.0000 | 1.06 |
| 96 | 5.36 | 0.1514 | 0.4358 | 0.8682 | 0.0043 | 0.362 |
| 97 | 5.37 | 0.0051 | 0.0162 | 0.0326 | 0.0000 | 9.83 |
| 98 | 5.37 | 0.0052 | 0.0166 | 0.0334 | 0.0000 | 9.57 |
| 99 | 5.43 | 0.0570 | 0.1614 | 0.3209 | 0.0012 | 0.979 |
| 100 | 5.49 | 0.0052 | 0.0148 | 0.0294 | 0.0000 | 10.8 |
| 101 | 5.49 | 0.0051 | 0.0146 | 0.0289 | 0.0000 | 10.9 |
| 102 | 5.50 | 0.0059 | 0.0182 | 0.0365 | 0.0000 | 8.74 |
| 103 | 5.52 | 0.0017 | 0.0054 | 0.0110 | 0.0000 | 29.2 |
| 104 | 5.52 | 0.0025 | 0.0079 | 0.0160 | 0.0000 | 20.0 |
| 105 | 5.53 | 0.0027 | 0.0087 | 0.0174 | 0.0000 | 18.4 |
| 106 | 5.54 | 0.0009 | 0.0029 | 0.0059 | 0.0000 | 54.4 |
| 107 | 5.54 | 0.0016 | 0.0049 | 0.0098 | 0.0000 | 32.6 |
| 108 | 5.57 | 0.0140 | 0.0397 | 0.0790 | 0.0001 | 4.00 |
| 109 | 5.59 | 0.0021 | 0.0065 | 0.0131 | 0.0000 | 24.3 |
| 110 | 5.60 | 0.0041 | 0.0122 | 0.0245 | 0.0000 | 13.0 |
| 111 | 5.62 | 0.0017 | 0.0054 | 0.0109 | 0.0000 | 29.3 |
| 112 | 5.66 | 0.0177 | 0.0498 | 0.0990 | 0.0005 | 3.16 |
| 113 | 5.71 | 0.0111 | 0.0314 | 0.0624 | 0.0000 | 5.07 |
| 114 | 5.71 | 0.0045 | 0.0124 | 0.0246 | 0.0000 | 12.8 |
| 115 | 5.71 | 0.0053 | 0.0147 | 0.0292 | 0.0000 | 10.8 |
| 116 | 5.90 | 0.0063 | 0.0172 | 0.0341 | 0.0000 | 9.23 |
| 117 | 5.90 | 0.0063 | 0.0172 | 0.0342 | 0.0000 | 9.23 |
| 118 | 6.12 | 0.0104 | 0.0283 | 0.0560 | 0.0000 | 5.62 |
| 119 | 6.12 | 0.0105 | 0.0287 | 0.0569 | 0.0000 | 5.54 |
| 120 | 6.23 | 0.0125 | 0.0340 | 0.0672 | 0.0000 | 4.68 |
| 121 | 6.34 | 0.0224 | 0.0607 | 0.1202 | 0.0000 | 2.62 |
| 122 | 6.34 | 0.0223 | 0.0606 | 0.1200 | 0.0000 | 2.62 |
| 123 | 6.53 | 0.0330 | 0.0888 | 0.1756 | 0.0000 | 1.79 |
| 124 | 6.53 | 0.0332 | 0.0896 | 0.1771 | 0.0000 | 1.78 |
| 125 | 6.65 | 0.0649 | 0.1753 | 0.3467 | 0.0000 | 0.908 |
| 126 | 6.65 | 0.0655 | 0.1767 | 0.3495 | 0.0000 | 0.901 |
| 127 | 6.68 | 0.0128 | 0.0338 | 0.0666 | 0.0000 | 4.71 |
| 128 | 6.69 | 0.0385 | 0.1019 | 0.2011 | 0.0000 | 1.56 |
| 129 | 6.70 | 0.0381 | 0.1009 | 0.1991 | 0.0000 | 1.58 |
| 130 | 6.79 | 0.0195 | 0.0512 | 0.1009 | 0.0000 | 3.11 |
| 131 | 6.79 | 0.0198 | 0.0519 | 0.1024 | 0.0000 | 3.07 |
| 132 | 6.95 | 0.0122 | 0.0320 | 0.0630 | 0.0000 | 4.98 |
| 133 | 6.99 | 0.0134 | 0.0351 | 0.0692 | 0.0000 | 4.53 |
| 134 | 7.05 | 0.0684 | 0.1804 | 0.3560 | 0.0001 | 0.882 |
| 135 | 7.05 | 0.0761 | 0.2012 | 0.3969 | 0.0001 | 0.791 |
| 136 | 7.05 | 0.0761 | 0.2012 | 0.3969 | 0.0001 | 0.791 |
| 137 | 7.25 | 0.0831 | 0.2193 | 0.4326 | 0.0000 | 0.726 |
| 138 | 7.25 | 0.0808 | 0.2138 | 0.4220 | 0.0004 | 0.743 |
| 139 | 7.25 | 0.0813 | 0.2152 | 0.4247 | 0.0004 | 0.738 |
| 140 | 7.44 | 0.1253 | 0.3303 | 0.6515 | 0.0000 | 0.482 |
| 141 | 7.44 | 0.1260 | 0.3320 | 0.6546 | 0.0000 | 0.479 |
| 142 | 7.46 | 0.1059 | 0.2734 | 0.5380 | 0.0001 | 0.582 |
| 143 | 7.61 | 0.1516 | 0.3898 | 0.7665 | 0.0000 | 0.408 |
| 144 | 7.87 | 0.1574 | 0.4091 | 0.8054 | 0.0000 | 0.389 |

Over the whole mesh at 300 K, with the branches numbered by frequency and the means weighted by heat capacity:

| Branch | Mean THz | Heat capacity (kJ/(m³ K)) | Mean speed (km/s) | Mean width (THz) | Particle conductivity (mW/(m K)) |
| --- | --- | --- | --- | --- | --- |
| 1 | 0.63 | 16.5 | 0.888 | 0.0473 | 34.4 |
| 2 | 0.91 | 17.7 | 0.935 | 0.0598 | 21.9 |
| 3 | 0.96 | 18.9 | 1.266 | 0.0765 | 33.3 |
| 4 | 1.22 | 19.3 | 1.089 | 0.0785 | 28.0 |
| 5 | 1.30 | 19.3 | 0.948 | 0.0836 | 36.1 |
| 6 | 1.44 | 19.3 | 1.114 | 0.0844 | 30.9 |
| 7 | 1.52 | 19.2 | 1.174 | 0.1045 | 29.0 |
| 8 | 1.66 | 19.2 | 0.808 | 0.1033 | 20.6 |
| 9 | 1.72 | 19.2 | 0.790 | 0.1145 | 21.5 |
| 10 | 1.86 | 19.2 | 1.022 | 0.1120 | 20.5 |
| 11 | 1.90 | 19.2 | 0.835 | 0.1172 | 13.0 |
| 12 | 1.98 | 19.2 | 0.950 | 0.1137 | 18.8 |
| 13 | 2.05 | 19.2 | 0.975 | 0.1167 | 13.0 |
| 14 | 2.13 | 19.2 | 0.937 | 0.1131 | 14.3 |
| 15 | 2.21 | 19.1 | 1.028 | 0.1258 | 14.4 |
| 16 | 2.27 | 19.1 | 1.229 | 0.1283 | 22.3 |
| 17 | 2.35 | 19.1 | 1.034 | 0.1318 | 14.6 |
| 18 | 2.42 | 19.1 | 0.829 | 0.1348 | 9.8 |
| 19 | 2.47 | 19.1 | 0.645 | 0.1571 | 7.3 |
| 20 | 2.53 | 19.1 | 0.891 | 0.1535 | 11.3 |
| 21 | 2.58 | 19.1 | 0.815 | 0.1695 | 8.0 |
| 22 | 2.63 | 19.1 | 1.142 | 0.1600 | 18.5 |
| 23 | 2.69 | 19.0 | 0.866 | 0.1528 | 9.2 |
| 24 | 2.75 | 19.0 | 0.587 | 0.1698 | 5.0 |
| 25 | 2.80 | 19.0 | 0.781 | 0.1361 | 9.9 |
| 26 | 2.84 | 19.0 | 0.897 | 0.1473 | 13.3 |
| 27 | 2.89 | 19.0 | 0.841 | 0.1621 | 9.9 |
| 28 | 2.93 | 19.0 | 1.093 | 0.1460 | 16.7 |
| 29 | 3.00 | 19.0 | 0.920 | 0.1353 | 10.0 |
| 30 | 3.07 | 19.0 | 0.773 | 0.1502 | 9.0 |
| 31 | 3.13 | 18.9 | 0.850 | 0.1319 | 11.6 |
| 32 | 3.19 | 18.9 | 0.697 | 0.1464 | 23.8 |
| 33 | 3.24 | 18.9 | 0.697 | 0.1628 | 9.6 |
| 34 | 3.29 | 18.9 | 0.876 | 0.1526 | 22.8 |
| 35 | 3.34 | 18.9 | 0.586 | 0.1617 | 4.4 |
| 36 | 3.38 | 18.9 | 0.794 | 0.1211 | 11.3 |
| 37 | 3.42 | 18.9 | 0.540 | 0.1457 | 3.0 |
| 38 | 3.46 | 18.9 | 0.735 | 0.1495 | 7.2 |
| 39 | 3.52 | 18.8 | 0.762 | 0.1394 | 11.7 |
| 40 | 3.57 | 18.8 | 0.703 | 0.1284 | 12.2 |
| 41 | 3.60 | 18.8 | 0.695 | 0.1550 | 5.8 |
| 42 | 3.64 | 18.8 | 0.863 | 0.1653 | 16.2 |
| 43 | 3.68 | 18.8 | 0.609 | 0.1299 | 8.3 |
| 44 | 3.73 | 18.8 | 0.537 | 0.1534 | 3.5 |
| 45 | 3.78 | 18.8 | 0.559 | 0.1522 | 3.9 |
| 46 | 3.83 | 18.8 | 0.628 | 0.1369 | 4.9 |
| 47 | 3.87 | 18.7 | 0.764 | 0.1252 | 18.3 |
| 48 | 3.90 | 18.7 | 0.765 | 0.1379 | 10.6 |
| 49 | 3.93 | 18.7 | 0.434 | 0.1456 | 2.6 |
| 50 | 3.97 | 18.7 | 0.682 | 0.1408 | 4.5 |
| 51 | 4.01 | 18.7 | 0.541 | 0.1321 | 3.2 |
| 52 | 4.04 | 18.7 | 0.339 | 0.1349 | 1.7 |
| 53 | 4.07 | 18.7 | 0.447 | 0.1541 | 2.0 |
| 54 | 4.11 | 18.7 | 0.563 | 0.1468 | 3.1 |
| 55 | 4.13 | 18.7 | 0.576 | 0.1617 | 3.2 |
| 56 | 4.17 | 18.6 | 0.444 | 0.1264 | 3.0 |
| 57 | 4.21 | 18.6 | 0.506 | 0.1205 | 3.2 |
| 58 | 4.24 | 18.6 | 0.586 | 0.1313 | 6.9 |
| 59 | 4.26 | 18.6 | 0.454 | 0.1445 | 2.8 |
| 60 | 4.29 | 18.6 | 0.434 | 0.1561 | 2.0 |
| 61 | 4.33 | 18.6 | 0.486 | 0.1306 | 7.1 |
| 62 | 4.36 | 18.6 | 0.537 | 0.1381 | 4.4 |
| 63 | 4.39 | 18.6 | 0.475 | 0.1276 | 3.4 |
| 64 | 4.41 | 18.6 | 0.543 | 0.1480 | 3.7 |
| 65 | 4.43 | 18.6 | 0.406 | 0.1555 | 1.4 |
| 66 | 4.46 | 18.5 | 0.542 | 0.1322 | 5.7 |
| 67 | 4.49 | 18.5 | 0.463 | 0.1423 | 2.5 |
| 68 | 4.52 | 18.5 | 0.545 | 0.1349 | 8.5 |
| 69 | 4.54 | 18.5 | 0.629 | 0.1160 | 6.6 |
| 70 | 4.57 | 18.5 | 0.494 | 0.1310 | 4.3 |
| 71 | 4.60 | 18.5 | 0.468 | 0.1489 | 6.1 |
| 72 | 4.62 | 18.5 | 0.482 | 0.0902 | 9.1 |
| 73 | 4.65 | 18.5 | 0.660 | 0.1027 | 7.1 |
| 74 | 4.67 | 18.5 | 0.434 | 0.0920 | 3.7 |
| 75 | 4.70 | 18.5 | 0.484 | 0.1137 | 24.4 |
| 76 | 4.72 | 18.5 | 0.511 | 0.1372 | 5.1 |
| 77 | 4.75 | 18.4 | 0.630 | 0.1137 | 12.9 |
| 78 | 4.78 | 18.4 | 0.440 | 0.1206 | 9.2 |
| 79 | 4.81 | 18.4 | 0.572 | 0.0995 | 6.6 |
| 80 | 4.84 | 18.4 | 0.553 | 0.1080 | 13.2 |
| 81 | 4.86 | 18.4 | 0.484 | 0.1002 | 16.1 |
| 82 | 4.87 | 18.4 | 0.568 | 0.0807 | 12.4 |
| 83 | 4.90 | 18.4 | 0.646 | 0.0956 | 8.1 |
| 84 | 4.93 | 18.4 | 0.562 | 0.0902 | 10.8 |
| 85 | 4.95 | 18.4 | 0.542 | 0.0995 | 17.9 |
| 86 | 4.98 | 18.4 | 0.547 | 0.1251 | 11.4 |
| 87 | 5.00 | 18.3 | 0.702 | 0.1377 | 7.1 |
| 88 | 5.03 | 18.3 | 0.542 | 0.1009 | 7.1 |
| 89 | 5.05 | 18.3 | 0.568 | 0.0898 | 12.9 |
| 90 | 5.08 | 18.3 | 0.668 | 0.1261 | 18.5 |
| 91 | 5.10 | 18.3 | 0.462 | 0.1347 | 7.3 |
| 92 | 5.13 | 18.3 | 0.537 | 0.0957 | 13.0 |
| 93 | 5.17 | 18.3 | 0.510 | 0.1361 | 5.1 |
| 94 | 5.20 | 18.3 | 0.588 | 0.0719 | 8.1 |
| 95 | 5.22 | 18.3 | 0.452 | 0.1391 | 3.8 |
| 96 | 5.25 | 18.2 | 0.434 | 0.1281 | 3.5 |
| 97 | 5.29 | 18.2 | 0.518 | 0.0879 | 8.5 |
| 98 | 5.33 | 18.2 | 0.556 | 0.1037 | 6.0 |
| 99 | 5.37 | 18.2 | 0.411 | 0.1055 | 2.9 |
| 100 | 5.41 | 18.2 | 0.392 | 0.1060 | 3.0 |
| 101 | 5.45 | 18.2 | 0.486 | 0.1302 | 2.9 |
| 102 | 5.48 | 18.2 | 0.499 | 0.1406 | 5.4 |
| 103 | 5.51 | 18.1 | 0.465 | 0.1268 | 2.9 |
| 104 | 5.57 | 18.1 | 0.299 | 0.1005 | 3.6 |
| 105 | 5.59 | 18.1 | 0.535 | 0.0994 | 5.2 |
| 106 | 5.63 | 18.1 | 0.490 | 0.1369 | 2.2 |
| 107 | 5.66 | 18.1 | 0.409 | 0.1472 | 1.7 |
| 108 | 5.71 | 18.1 | 0.474 | 0.1159 | 4.0 |
| 109 | 5.76 | 18.0 | 0.343 | 0.0816 | 3.1 |
| 110 | 5.80 | 18.0 | 0.542 | 0.1079 | 5.4 |
| 111 | 5.89 | 18.0 | 0.546 | 0.0917 | 5.3 |
| 112 | 5.93 | 18.0 | 0.583 | 0.1061 | 4.5 |
| 113 | 5.98 | 17.9 | 0.574 | 0.1168 | 4.8 |
| 114 | 6.03 | 17.9 | 0.690 | 0.1235 | 4.8 |
| 115 | 6.11 | 17.9 | 0.752 | 0.1086 | 7.5 |
| 116 | 6.17 | 17.8 | 0.651 | 0.1280 | 4.5 |
| 117 | 6.23 | 17.8 | 0.604 | 0.0940 | 5.8 |
| 118 | 6.29 | 17.8 | 0.581 | 0.0988 | 6.0 |
| 119 | 6.34 | 17.8 | 0.588 | 0.0999 | 8.1 |
| 120 | 6.37 | 17.8 | 0.507 | 0.1134 | 3.9 |
| 121 | 6.42 | 17.7 | 0.461 | 0.0906 | 4.5 |
| 122 | 6.46 | 17.7 | 0.495 | 0.0895 | 3.0 |
| 123 | 6.50 | 17.7 | 0.525 | 0.0997 | 4.5 |
| 124 | 6.54 | 17.7 | 0.486 | 0.1152 | 3.5 |
| 125 | 6.57 | 17.7 | 0.365 | 0.1356 | 1.5 |
| 126 | 6.60 | 17.6 | 0.503 | 0.0980 | 4.8 |
| 127 | 6.64 | 17.6 | 0.396 | 0.1128 | 2.1 |
| 128 | 6.66 | 17.6 | 0.410 | 0.1220 | 1.7 |
| 129 | 6.69 | 17.6 | 0.420 | 0.1150 | 1.9 |
| 130 | 6.71 | 17.6 | 0.433 | 0.0699 | 3.7 |
| 131 | 6.73 | 17.6 | 0.502 | 0.0970 | 4.1 |
| 132 | 6.77 | 17.6 | 0.432 | 0.0787 | 3.4 |
| 133 | 6.80 | 17.5 | 0.485 | 0.1011 | 2.9 |
| 134 | 6.82 | 17.5 | 0.454 | 0.0912 | 2.9 |
| 135 | 6.85 | 17.5 | 0.450 | 0.1283 | 2.1 |
| 136 | 6.88 | 17.5 | 0.437 | 0.0820 | 2.9 |
| 137 | 6.92 | 17.5 | 0.521 | 0.1464 | 2.1 |
| 138 | 6.95 | 17.5 | 0.506 | 0.1884 | 1.5 |
| 139 | 7.00 | 17.4 | 0.541 | 0.2253 | 1.5 |
| 140 | 7.07 | 17.4 | 0.513 | 0.2524 | 1.2 |
| 141 | 7.37 | 17.3 | 0.177 | 0.2862 | 0.1 |
| 142 | 7.55 | 17.2 | 0.304 | 0.2881 | 0.4 |
| 143 | 7.68 | 17.1 | 0.300 | 0.2694 | 0.4 |
| 144 | 7.87 | 17.0 | 0.515 | 0.2958 | 1.1 |

The heat capacity comes to 2.65 MJ/(m³ K), and the last column to 1.23 W/(m K). The mean mode moves at 0.62 km/s and has a width of 0.13 THz, against a mean spacing between branches of 8.34/144 = 0.058 THz. Weighted by the particle conductivity, the median speed is 1.29 km/s, the median lifetime 2.6 ps and the median mean free path 3.7 nm.

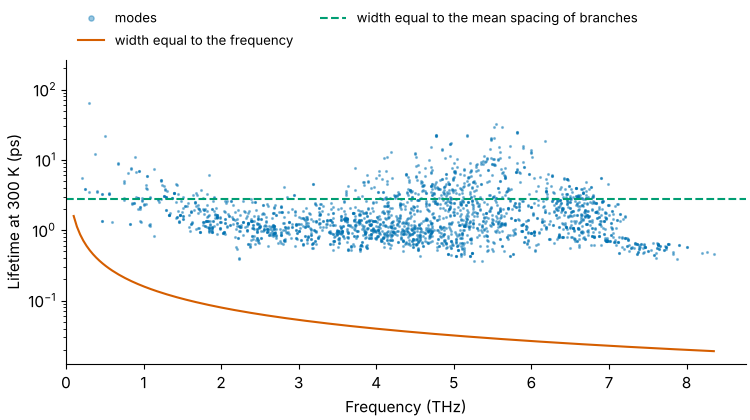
The lifetimes at 300 K of 2,500 modes of F2, picked at random from the mesh's distinct wave vectors. Modes below the dashed line overlap their neighbours, as do some above it where branches crowd. Below the solid line a mode would hardly oscillate, and none of those drawn lies there.

#### The conductivity

Conductivities are in W/(m K). x, y and z are the Cartesian axes in which the conventional cell's unit vectors are a = (1.000, 0.000, 0.000), b = (0.000, 1.000, −0.001), c = (0.039, 0.001, 0.999).

| T (K) | xx | yy | zz | yz | xz | xy | Mean as particles | Mean between branches | Mean in total | Width ÷ frequency, capped at 100%, mean by heat capacity |
| --- | --- | --- | --- | --- | --- | --- | --- | --- | --- | --- |
| 50 | 8.221 | 8.326 | 0.194 | −0.010 | 0.003 | 0.000 | 5.203 | 0.377 | 5.580 | 0.6% |
| 100 | 5.747 | 5.837 | 0.435 | −0.007 | 0.002 | 0.000 | 3.223 | 0.783 | 4.006 | 1.2% |
| 150 | 4.521 | 4.584 | 0.572 | −0.005 | 0.002 | 0.000 | 2.320 | 0.905 | 3.226 | 1.7% |
| 200 | 3.749 | 3.796 | 0.653 | −0.004 | 0.001 | 0.000 | 1.798 | 0.935 | 2.733 | 2.3% |
| 300 | 2.843 | 2.873 | 0.735 | −0.003 | 0.001 | 0.000 | 1.229 | 0.921 | 2.151 | 3.4% |
| 400 | 2.329 | 2.350 | 0.769 | −0.002 | 0.001 | 0.000 | 0.931 | 0.885 | 1.816 | 4.5% |
| 500 | 1.995 | 2.011 | 0.781 | −0.002 | 0.000 | 0.000 | 0.748 | 0.848 | 1.596 | 5.6% |
| 600 | 1.758 | 1.772 | 0.783 | −0.001 | 0.000 | 0.000 | 0.625 | 0.813 | 1.438 | 6.7% |
| 750 | 1.509 | 1.520 | 0.775 | −0.001 | 0.000 | 0.000 | 0.501 | 0.767 | 1.268 | 8.4% |
| 900 | 1.334 | 1.343 | 0.761 | −0.001 | 0.000 | 0.000 | 0.418 | 0.728 | 1.146 | 10.0% |

At 300 K the principal values are 0.735, 2.84 and 2.87, and the terms between branches give 43% of the mean. From 300 to 600 K the mean goes as T to the power −0.58, where particles with a classical heat capacity would give −1. The value at 50 K hangs on few modes, and is the least sure.

With the heat capacity C, the mean conductivity gives the diffusivity κ/C, which sets how fast a change of temperature spreads, and the effusivity √(κC), which sets how much heat a surface takes up.

| T (K) | κ (W/(m K)) | C (MJ/(m³ K)) | Diffusivity (mm²/s) | Effusivity (W √s/(m² K)) |
| --- | --- | --- | --- | --- |
| 100 | 4.01 | 1.88 | 2.13 | 2740 |
| 300 | 2.15 | 2.65 | 0.812 | 2390 |
| 600 | 1.44 | 2.75 | 0.523 | 1990 |

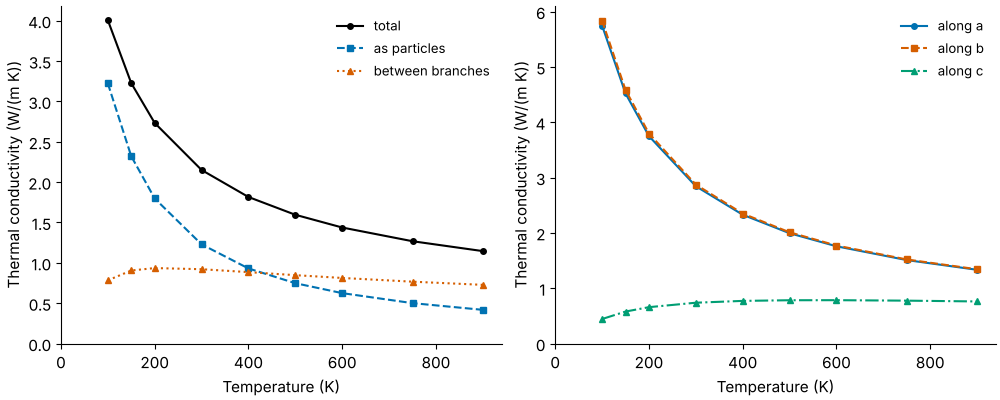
The lattice's thermal conductivity of F2, from the first run (on a mesh, with Lorentzian lines), as the mean over directions with its two parts (left), and in total along the conventional cell's axes (right).

#### Which phonons carry it

| Frequency (THz) | Particle conductivity at 300 K (mW/(m K)) |
| --- | --- |
| 0.00 to 0.42 | 0.6 |
| 0.42 to 0.84 | 70.1 |
| 0.84 to 1.25 | 119.5 |
| 1.25 to 1.67 | 78.7 |
| 1.67 to 2.09 | 73.1 |
| 2.09 to 2.51 | 78.5 |
| 2.51 to 2.92 | 73.2 |
| 2.92 to 3.34 | 88.6 |
| 3.34 to 3.76 | 100.0 |
| 3.76 to 4.18 | 52.0 |
| 4.18 to 4.59 | 90.6 |
| 4.59 to 5.01 | 173.7 |
| 5.01 to 5.43 | 83.2 |
| 5.43 to 5.85 | 40.8 |
| 5.85 to 6.26 | 30.8 |
| 6.26 to 6.68 | 46.9 |
| 6.68 to 7.10 | 25.5 |
| 7.10 to 7.52 | 1.7 |
| 7.52 to 7.94 | 1.2 |
| 7.94 to 8.35 | 0.5 |

| Mean free path up to (nm) | Share of the particle conductivity |
| --- | --- |
| 0.24 | 0.2% |
| 0.48 | 2.1% |
| 0.96 | 9.3% |
| 1.9 | 27.4% |
| 3.9 | 51.5% |
| 7.7 | 74.0% |
| 15 | 89.9% |
| 31 | 98.3% |

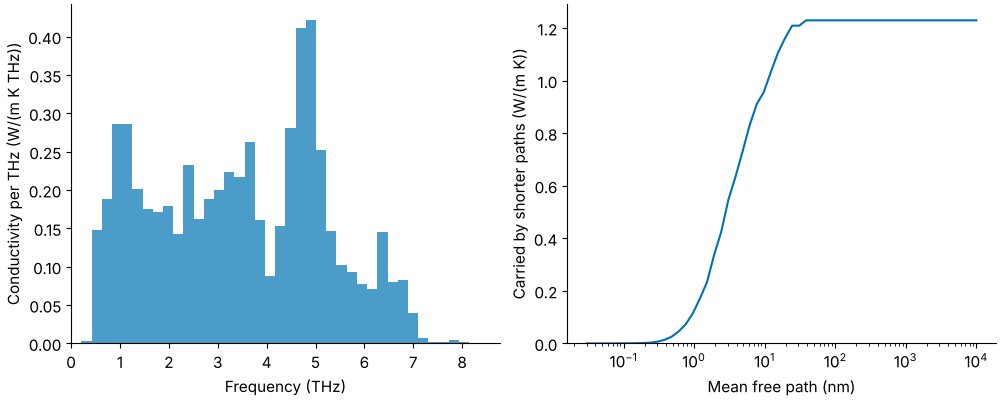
Which phonons of F2 carry the particle part of the conductivity at 300 K, by frequency (left) and accumulated over mean free path (right). Half of it comes from under 3.4 THz, and half from paths shorter than 3.7 nm.

Walls a distance L apart add a rate of about v/L to each mode. This is the mean conductivity with them, taking the terms between branches as unchanged, beside that of an isotopically pure crystal.

| T (K) | Large crystal | L = 10 nm | L = 30 nm | L = 100 nm | L = 1,000 nm | No isotopes |
| --- | --- | --- | --- | --- | --- | --- |
| 100 | 4.01 | 2.19 | 2.89 | 3.50 | 3.94 | 4.03 |
| 300 | 2.15 | 1.77 | 1.97 | 2.08 | 2.14 | 2.15 |
| 600 | 1.44 | 1.31 | 1.38 | 1.42 | 1.44 | 1.44 |

#### Convergence

At 300 K, as means over directions in W/(m K):

| Run | Wave vectors | Range of the constants (Å) | As particles | Between branches | Total |
| --- | --- | --- | --- | --- | --- |
| Main | 128 | 5.62 | 1.229 | 0.921 | 2.151 |
| Coarser mesh | 72 | 5.62 | 1.122 | 0.923 | 2.044 |
| Coarser mesh and shorter range | 72 | 4.61 | 1.226 | 0.940 | 2.166 |

The conductivity of F2 by mesh, at 300 K in W/(m K):

| Run | Wave vectors | Of those, on the line through Γ along the cell's longest repeat | Along that repeat | Along a | Along b | Along c | Mean | Largest share of the particle part in one mode and its images |
| --- | --- | --- | --- | --- | --- | --- | --- | --- |
| Main | 128 | 2 | 0.735 | 2.84 | 2.87 | 0.739 | 2.15 | 1% |
| Second run | 150 | 6 | 4.74 | 2.13 | 2.12 | 4.74 | 3.00 | 33% |

The runs' differences give an error bar on the mean at 300 K. Where the finer mesh gives more, what a mesh misses is taken to go as its spacing.

| Source | Arithmetic | Change (W/(m K)) |
| --- | --- | --- |
| Mesh, carried on to an endless one | (2.151 − 2.044)/(∛(128/72) − 1) | 0.506 |
| Range of the constants | 2.166 − 2.044 | 0.122 |

The root of the sum of their squares is 0.520 W/(m K).

A finite mesh misses the longest sound waves, and relaxation times treat collisions that keep the crystal momentum as if they resisted the flow. Both tend to make the value too low, and leaving out four-phonon scattering and defects makes it too high.

### The polymorph's values

At 300 K the mean is 2.2 ± 0.5 W/(m K). That bar is the mean's alone, and covers the mesh and the range of the third-order constants, but those constants weren't tested against DFT for F2. It doesn't cover the harmonic supercell's size, four-phonon scattering, the shift of frequencies with temperature or defects, which may matter more.

At 300 K F2 conducts 2.84, 2.87 and 0.739 W/(m K) along its conventional axes a, b and c. Half of its particle part comes from mean free paths under 3.7 nm, and grains of 30 nm would bring the mean down to 1.97 W/(m K).

The main mesh of F2 misses the sound waves that run straight along the cell's longest repeat. It gives 0.735 W/(m K) that way at 300 K, against 4.74 on 150 wave vectors, which include them, and the mean goes from 2.15 to 3.00. A mesh that is fine along that line and coarse across it can overstate those waves instead. The bar doesn't cover this, and the anisotropy and the course with temperature in that direction are no surer than these differences. This is the lattice's part alone. If it is a metal, as in the DFT that relaxed it, the electrons carry heat too and scatter the phonons, and both are left out. For these phonons DFT's structure of F2 was relaxed afresh in the learned potential, which changed it by −0.2% in volume and up to 0.78 Å in an atom's place. The phonons are those of the result, which can differ from the search's structure too. With the force constants interpolated between the supercell's own wave vectors, F2 has imaginary modes down to 1.54i THz, which are left out of any sum that meets them. At q = (1/2, 1/2, 0) in the conventional cell's reciprocal axes, interpolation gives 1.54i THz, and a supercell that holds that wave vector gives 1.54i THz. So the structure may distort when cold, and values that hang on the lowest modes are unsure. For Au in F2 45% of the rms force isn't harmonic at 600 K, so that element's motion is rough from there. The values are for a perfect crystal, and assume that the phase survives at each temperature.

## Powder patterns and thermal motion of polymorph F2

DFT here is VASP in r²SCAN+rVV10.

The phonons here are calculated in the learned interatomic potential that was used for the structure search.

A powder pattern is how a laboratory would recognise the phase. The lines' places follow from the cell by Bragg's law, λ = 2d sin θ, and their strengths from the structure factor F = Σ f·exp(−2π² g·U·g)·exp(2πi g·r), summed over the atoms. Here g is the reciprocal vector of length 1/d, r an atom's place, U its tensor of mean square displacements, and f its scattering strength. For X-rays f starts at the atomic number and falls with sin θ/λ, and for neutrons it's a fixed length, which doesn't grow with the atomic number. Both come from standard tables for neutral, natural atoms. The wavelength is set to λ = 1.5406 Å (copper Kα₁) throughout.

Polymorph F2's values are those of ordering F2-161 (P1, 48 atoms) alone. It stands for 100% of the weight at 300 K, which is its own and that of any other orderings that weren't calculated and are assigned to it. It is periodic, so disorder among the sites isn't included.

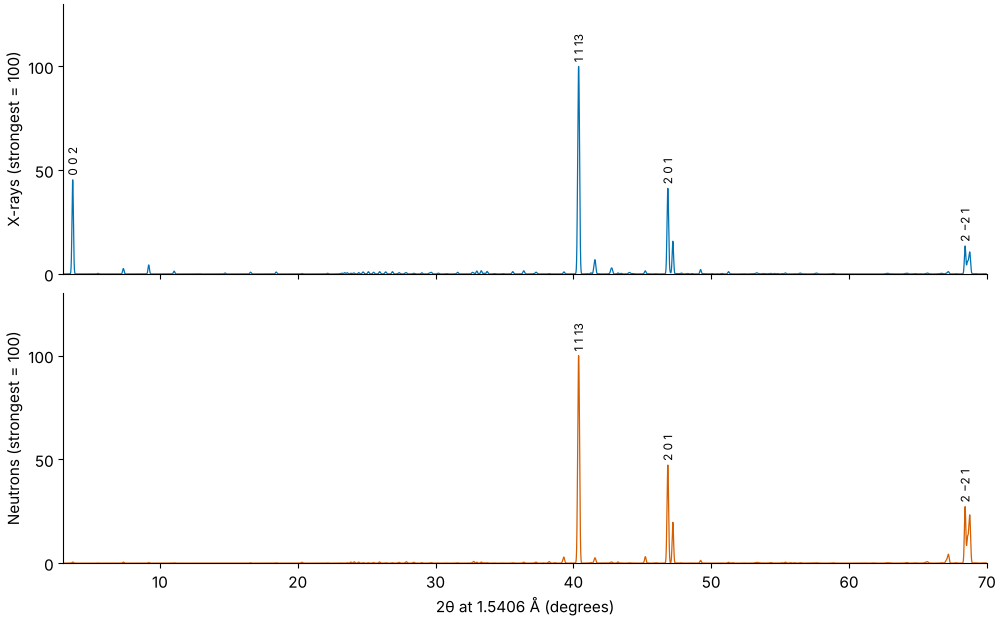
The calculated powder pattern of F2, for X-rays (top) and neutrons (bottom). Lines are given a full width of 0.12°, and some strong peaks are labelled, in the conventional cell of F2, by the reflection that adds the most at their top.

### Polymorph F2

DFT's static cell, in P1, has a = 3.862, b = 3.865 and c = 47.937 Å, with α = 89.9°, β = 87.7° and γ = 90.0°. The thermal strain comes from the learned potential's phonons in twelve strained cells. To first order it is the elastic compliance times Σ E·γ/V, where E is a mode's energy with its zero-point part, γ its Grüneisen tensor and V the volume. At 300 K that gives 0.30%, 0.30% and 0.38% along a, b and c. The cell then has a = 3.873, b = 3.877 and c = 48.121 Å, with α = 89.9°, β = 87.7° and γ = 90.0°, which is 1.0% larger in volume. The fractional coordinates are left as DFT's.

#### Thermal motion

An atom of mass m has U = Σ E·e·e*/(m·ω²), averaged over the mesh's wave vectors and summed over the branches, where E is a mode's energy with its zero-point part and e the atom's part of its eigenvector. These come from the learned potential's harmonic phonons, on a mesh of 16×16×2. A finite mesh misses a little of the longest waves' motion. At 300 K the distinct sites have the following, in Å², with B = 8π²U for the mean.

| Element and Wyckoff letter | x | y | z | Least U | Middle | Greatest | Mean U | B |
| --- | --- | --- | --- | --- | --- | --- | --- | --- |
| Rh a | 0.4858 | 0.3204 | 0.0337 | 0.0043 | 0.0054 | 0.0057 | 0.0052 | 0.41 |
| Au a | 0.8972 | 0.8235 | 0.1902 | 0.0100 | 0.0100 | 0.0212 | 0.0137 | 1.08 |
| Au a | 0.3527 | 0.8355 | 0.3046 | 0.0049 | 0.0049 | 0.0057 | 0.0052 | 0.41 |
| Rh a | 0.7799 | 0.8385 | 0.4276 | 0.0033 | 0.0034 | 0.0034 | 0.0033 | 0.26 |
| Au a | 0.9657 | 0.3239 | 0.0752 | 0.0053 | 0.0053 | 0.0062 | 0.0056 | 0.44 |
| Au a | 0.4146 | 0.8236 | 0.1533 | 0.0048 | 0.0235 | 0.0236 | 0.0173 | 1.37 |
| Rh a | 0.8234 | 0.8359 | 0.3467 | 0.0036 | 0.0036 | 0.0037 | 0.0037 | 0.29 |
| Rh a | 0.2688 | 0.8358 | 0.4681 | 0.0032 | 0.0033 | 0.0033 | 0.0033 | 0.26 |
| Au a | 0.4401 | 0.3245 | 0.1166 | 0.0074 | 0.0108 | 0.0132 | 0.0104 | 0.82 |
| Au a | 0.8742 | 0.8277 | 0.2639 | 0.0071 | 0.0106 | 0.0128 | 0.0102 | 0.80 |
| Rh a | 0.3040 | 0.8406 | 0.3870 | 0.0034 | 0.0034 | 0.0035 | 0.0034 | 0.27 |
| Ge a | 0.0010 | 0.3211 | 0.9942 | 0.0064 | 0.0064 | 0.0065 | 0.0064 | 0.51 |
| Rh a | 0.2272 | 0.8312 | 0.5494 | 0.0032 | 0.0033 | 0.0033 | 0.0032 | 0.26 |
| Rh a | 0.6634 | 0.8189 | 0.6718 | 0.0034 | 0.0034 | 0.0034 | 0.0034 | 0.27 |
| Rh a | 0.1104 | 0.8125 | 0.7922 | 0.0040 | 0.0041 | 0.0116 | 0.0066 | 0.52 |
| Ge a | 0.5422 | 0.8151 | 0.9130 | 0.0063 | 0.0066 | 0.0066 | 0.0065 | 0.51 |
| Rh a | 0.7070 | 0.8294 | 0.5897 | 0.0032 | 0.0033 | 0.0033 | 0.0032 | 0.26 |
| Rh a | 0.1431 | 0.8166 | 0.7114 | 0.0033 | 0.0044 | 0.0050 | 0.0042 | 0.34 |
| Ge a | 0.5877 | 0.8174 | 0.8333 | 0.0062 | 0.0066 | 0.0066 | 0.0065 | 0.51 |
| Rh a | 0.0217 | 0.8165 | 0.9537 | 0.0042 | 0.0042 | 0.0104 | 0.0062 | 0.49 |
| Rh a | 0.1877 | 0.8236 | 0.6306 | 0.0032 | 0.0033 | 0.0033 | 0.0033 | 0.26 |
| Rh a | 0.6190 | 0.8196 | 0.7517 | 0.0034 | 0.0072 | 0.0072 | 0.0060 | 0.47 |
| Rh a | 0.0680 | 0.8159 | 0.8731 | 0.0033 | 0.0064 | 0.0163 | 0.0087 | 0.68 |
| Rh a | 0.7515 | 0.8336 | 0.5089 | 0.0032 | 0.0033 | 0.0033 | 0.0032 | 0.26 |
| Rh a | 0.9863 | 0.8190 | 0.0335 | 0.0043 | 0.0054 | 0.0057 | 0.0052 | 0.41 |
| Au a | 0.3968 | 0.3226 | 0.1905 | 0.0100 | 0.0100 | 0.0212 | 0.0137 | 1.08 |
| Au a | 0.8521 | 0.3339 | 0.3055 | 0.0048 | 0.0048 | 0.0058 | 0.0051 | 0.41 |
| Rh a | 0.2817 | 0.3383 | 0.4274 | 0.0033 | 0.0034 | 0.0034 | 0.0033 | 0.26 |
| Au a | 0.4659 | 0.8244 | 0.0746 | 0.0051 | 0.0051 | 0.0063 | 0.0055 | 0.43 |
| Au a | 0.8779 | 0.3222 | 0.2272 | 0.0047 | 0.0233 | 0.0233 | 0.0171 | 1.35 |
| Rh a | 0.3242 | 0.3346 | 0.3470 | 0.0036 | 0.0036 | 0.0037 | 0.0037 | 0.29 |
| Rh a | 0.7684 | 0.3356 | 0.4681 | 0.0032 | 0.0033 | 0.0033 | 0.0033 | 0.26 |
| Au a | 0.9348 | 0.8245 | 0.1159 | 0.0074 | 0.0108 | 0.0132 | 0.0104 | 0.82 |
| Au a | 0.3684 | 0.3322 | 0.2637 | 0.0071 | 0.0106 | 0.0128 | 0.0102 | 0.80 |
| Rh a | 0.8048 | 0.3405 | 0.3870 | 0.0034 | 0.0034 | 0.0035 | 0.0034 | 0.27 |
| Rh a | 0.5029 | 0.8201 | 0.9938 | 0.0038 | 0.0070 | 0.0070 | 0.0059 | 0.47 |
| Rh a | 0.7264 | 0.3313 | 0.5492 | 0.0032 | 0.0033 | 0.0033 | 0.0032 | 0.26 |
| Rh a | 0.1633 | 0.3217 | 0.6708 | 0.0032 | 0.0033 | 0.0033 | 0.0032 | 0.26 |
| Rh a | 0.6079 | 0.3146 | 0.7927 | 0.0040 | 0.0041 | 0.0115 | 0.0066 | 0.52 |
| Rh a | 0.0414 | 0.3151 | 0.9135 | 0.0033 | 0.0132 | 0.0133 | 0.0099 | 0.79 |
| Rh a | 0.2063 | 0.3289 | 0.5900 | 0.0032 | 0.0033 | 0.0033 | 0.0033 | 0.26 |
| Rh a | 0.6430 | 0.3167 | 0.7117 | 0.0033 | 0.0044 | 0.0050 | 0.0042 | 0.34 |
| Rh a | 0.0877 | 0.3164 | 0.8328 | 0.0032 | 0.0138 | 0.0139 | 0.0103 | 0.81 |
| Rh a | 0.5213 | 0.3162 | 0.9540 | 0.0042 | 0.0042 | 0.0104 | 0.0062 | 0.49 |
| Rh a | 0.6863 | 0.3223 | 0.6307 | 0.0032 | 0.0033 | 0.0033 | 0.0033 | 0.26 |
| Ge a | 0.1181 | 0.3155 | 0.7515 | 0.0060 | 0.0063 | 0.0063 | 0.0062 | 0.49 |
| Rh a | 0.5679 | 0.3161 | 0.8731 | 0.0033 | 0.0064 | 0.0162 | 0.0086 | 0.68 |
| Rh a | 0.2530 | 0.3335 | 0.5088 | 0.0032 | 0.0033 | 0.0033 | 0.0032 | 0.26 |

| T (K) | Mean U of Rh | Mean U of Au | Mean U of Ge |
| --- | --- | --- | --- |
| 0 | 0.0011 | 0.0011 | 0.0017 |
| 100 | 0.0019 | 0.0036 | 0.0026 |
| 200 | 0.0033 | 0.0070 | 0.0044 |
| 300 | 0.0048 | 0.0104 | 0.0064 |
| 400 | 0.0063 | 0.0138 | 0.0084 |
| 600 | 0.0094 | 0.0206 | 0.0125 |
| 900 | 0.0141 | 0.0309 | 0.0187 |

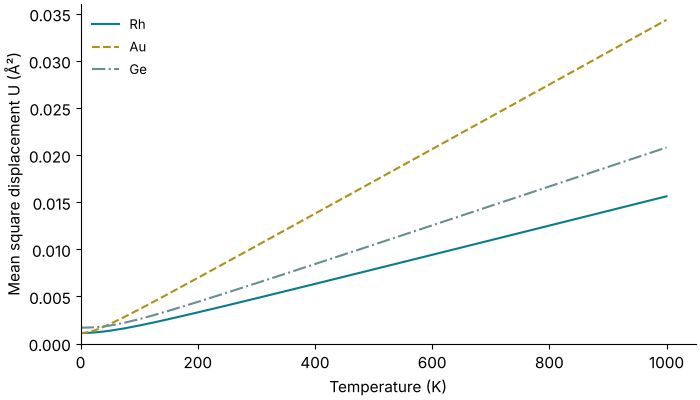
The harmonic mean square displacement along one direction in F2, averaged over directions and over each element's atoms. What remains at 0 K is zero-point motion.

#### The strongest X-ray line, worked through

For 0 0 2, d = 24.0416 Å, so 2θ = 3.67° and sin θ/λ = 0.0208 per Å. Each element's sum is over its atoms in the calculated cell of 48, and holds their phases and thermal factors.

| Element | f (electrons) | Sum, real part | Imaginary part |
| --- | --- | --- | --- |
| Rh | 44.83 | 5.816 | −3.567 |
| Au | 78.78 | −4.883 | 4.562 |
| Ge | 31.85 | −0.044 | −1.845 |

Adding f times each sum gives |F| = 188.4 electrons. The line's strength is |F|² times the number of equivalent reflections, 2, times the Lorentz and polarisation factor (1 + cos²2θ)/(sin²θ·cos θ) = 1945.2. Neutrons have the same form without the factor 1 + cos²2θ.

#### Lines

From 2θ = 3.1° to 70°, 65 distinct reflections reach 1% of the strongest for X-rays or for neutrons. Reflections that overlap are listed apart.

| h k l | d (Å) | 2θ (°) | Equivalents | X-ray F (electrons) | X-ray strength (strongest = 100) | Neutron F (fm) | Neutron strength (strongest = 100) |
| --- | --- | --- | --- | --- | --- | --- | --- |
| 0 0 2 | 24.0416 | 3.67 | 2 | 188.4 | 100.0 | 3.6 | 1.6 |
| 0 0 4 | 12.0208 | 7.35 | 2 | 90.5 | 5.7 | 7.0 | 1.5 |
| 0 0 5 | 9.6166 | 9.19 | 2 | 146.4 | 9.6 | 6.7 | 0.9 |
| 0 0 6 | 8.0139 | 11.03 | 2 | 98.4 | 3.0 | 5.7 | 0.5 |
| 0 0 9 | 5.3426 | 16.58 | 2 | 118.2 | 1.9 | 9.3 | 0.5 |
| 0 0 10 | 4.8083 | 18.44 | 2 | 137.2 | 2.0 | 9.7 | 0.5 |
| 0 0 11 | 4.3712 | 20.30 | 2 | 74.1 | 0.5 | 17.9 | 1.3 |
| 0 1 4 | 3.6924 | 24.08 | 2 | 74.4 | 0.3 | 18.5 | 1.0 |
| 0 1 −4 | 3.6870 | 24.12 | 2 | 74.3 | 0.3 | 18.5 | 1.0 |
| 0 1 5 | 3.5988 | 24.72 | 2 | 139.5 | 1.1 | 11.3 | 0.4 |
| 0 1 −5 | 3.5925 | 24.76 | 2 | 140.8 | 1.2 | 12.3 | 0.4 |
| 1 0 −5 | 3.5422 | 25.12 | 2 | 143.9 | 1.2 | 10.3 | 0.3 |
| 1 0 6 | 3.5401 | 25.14 | 2 | 145.4 | 1.2 | 10.5 | 0.3 |
| 0 1 6 | 3.4934 | 25.48 | 2 | 134.6 | 1.0 | 13.5 | 0.5 |
| 0 1 −6 | 3.4865 | 25.53 | 2 | 136.1 | 1.0 | 13.4 | 0.5 |
| 1 0 −6 | 3.4324 | 25.94 | 2 | 144.9 | 1.1 | 14.7 | 0.6 |
| 1 0 7 | 3.4301 | 25.95 | 2 | 142.9 | 1.1 | 14.5 | 0.5 |
| 0 1 7 | 3.3799 | 26.35 | 2 | 155.4 | 1.2 | 11.3 | 0.3 |
| 0 1 −7 | 3.3726 | 26.41 | 2 | 162.6 | 1.4 | 12.4 | 0.4 |
| 1 0 −7 | 3.3163 | 26.86 | 2 | 156.2 | 1.2 | 11.6 | 0.3 |
| 1 0 8 | 3.3140 | 26.88 | 2 | 160.0 | 1.3 | 11.6 | 0.3 |
| 0 0 15 | 3.2055 | 27.81 | 2 | 154.7 | 1.1 | 15.6 | 0.6 |
| 1 0 −8 | 3.1970 | 27.88 | 2 | 100.8 | 0.5 | 21.2 | 1.0 |
| 0 0 16 | 3.0052 | 29.70 | 2 | 198.6 | 1.6 | 19.8 | 0.8 |
| 0 0 17 | 2.8284 | 31.61 | 2 | 223.4 | 1.7 | 18.3 | 0.6 |
| −1 1 8 | 2.4682 | 36.37 | 2 | 201.9 | 1.1 | 18.2 | 0.5 |
| 1 1 −8 | 2.4648 | 36.42 | 2 | 198.0 | 1.0 | 16.9 | 0.4 |
| −1 1 11 | 2.2942 | 39.24 | 2 | 48.6 | 0.1 | 35.9 | 1.5 |
| 1 1 12 | 2.2931 | 39.26 | 2 | 75.5 | 0.1 | 35.0 | 1.5 |
| 1 1 −11 | 2.2905 | 39.30 | 2 | 147.5 | 0.5 | 54.6 | 3.5 |
| 0 0 21 | 2.2897 | 39.32 | 2 | 216.6 | 1.0 | 18.0 | 0.4 |
| 1 −1 12 | 2.2893 | 39.33 | 2 | 158.6 | 0.5 | 54.1 | 3.5 |
| −1 1 12 | 2.2342 | 40.34 | 2 | 1877.6 | 72.3 | 296.5 | 99.8 |
| 1 1 13 | 2.2330 | 40.36 | 2 | 1881.2 | 72.5 | 296.9 | 100.0 |
| 1 1 −12 | 2.2305 | 40.41 | 2 | 1842.1 | 69.3 | 291.0 | 95.9 |
| 1 −1 13 | 2.2293 | 40.43 | 2 | 1846.3 | 69.6 | 291.4 | 96.1 |
| 0 0 22 | 2.1856 | 41.27 | 2 | 250.4 | 1.2 | 27.4 | 0.8 |
| −1 1 13 | 2.1742 | 41.50 | 2 | 454.8 | 4.0 | 36.6 | 1.4 |
| 1 1 14 | 2.1730 | 41.52 | 2 | 456.7 | 4.0 | 37.8 | 1.5 |
| 1 1 −13 | 2.1705 | 41.57 | 2 | 550.7 | 5.8 | 55.3 | 3.3 |
| 1 −1 14 | 2.1693 | 41.60 | 2 | 555.4 | 5.9 | 56.7 | 3.5 |
| −1 1 14 | 2.1147 | 42.72 | 2 | 339.7 | 2.1 | 22.6 | 0.5 |
| 1 1 15 | 2.1135 | 42.75 | 2 | 342.0 | 2.1 | 23.1 | 0.5 |
| 1 1 −14 | 2.1110 | 42.80 | 2 | 349.6 | 2.2 | 23.2 | 0.6 |
| 1 −1 15 | 2.1098 | 42.83 | 2 | 352.6 | 2.2 | 23.6 | 0.6 |
| 0 0 23 | 2.0906 | 43.24 | 2 | 246.1 | 1.1 | 41.8 | 1.8 |
| 0 0 24 | 2.0035 | 45.22 | 2 | 436.9 | 3.0 | 99.9 | 9.3 |
| 0 2 0 | 1.9384 | 46.83 | 2 | 1821.0 | 48.6 | 300.7 | 79.1 |
| 0 2 −1 | 1.9367 | 46.88 | 2 | 356.8 | 1.9 | 26.8 | 0.6 |
| 2 0 1 | 1.9366 | 46.88 | 2 | 1825.4 | 48.8 | 301.7 | 79.5 |
| 0 0 25 | 1.9233 | 47.22 | 2 | 1552.5 | 34.7 | 263.2 | 59.7 |
| 0 0 26 | 1.8494 | 49.23 | 2 | 593.3 | 4.6 | 71.3 | 4.1 |
| 0 0 27 | 1.7809 | 51.26 | 2 | 447.4 | 2.4 | 39.8 | 1.2 |
| 0 0 28 | 1.7173 | 53.30 | 2 | 302.7 | 1.0 | 28.3 | 0.6 |
| 0 2 23 | 1.4232 | 65.54 | 2 | 217.1 | 0.3 | 47.1 | 1.1 |
| 0 2 24 | 1.3949 | 67.04 | 2 | 275.0 | 0.5 | 81.0 | 3.3 |
| 2 0 −23 | 1.3930 | 67.15 | 2 | 365.2 | 0.9 | 99.6 | 4.9 |
| 2 0 25 | 1.3919 | 67.21 | 2 | 361.7 | 0.9 | 98.4 | 4.8 |
| 0 2 −24 | 1.3914 | 67.23 | 2 | 442.7 | 1.3 | 115.4 | 6.6 |
| 2 2 1 | 1.3700 | 68.42 | 2 | 1504.2 | 14.2 | 290.5 | 40.9 |
| 2 −2 1 | 1.3700 | 68.42 | 2 | 1505.3 | 14.2 | 290.6 | 40.9 |
| 0 2 25 | 1.3670 | 68.59 | 2 | 1329.5 | 11.1 | 263.4 | 33.5 |
| 2 0 −24 | 1.3652 | 68.70 | 2 | 1276.2 | 10.2 | 253.7 | 31.0 |
| 2 0 26 | 1.3641 | 68.76 | 2 | 1287.1 | 10.3 | 254.9 | 31.3 |
| 0 2 −25 | 1.3636 | 68.79 | 2 | 1227.1 | 9.4 | 243.5 | 28.5 |

### Limits

As a test, six supercells were drawn from the harmonic phonons' own distribution of displacements, with zero-point motion. This is the rms force that the harmonic constants miss in them, as a share of the whole, at the first of 100, 300 and 600 K where it passes 40%. The test's supercell is smaller than the phonons', and has harmonic constants of its own. A large share need not shift an element's mean frequency much.

| T (K) | All atoms of F2 | Rh | Au | Ge |
| --- | --- | --- | --- | --- |
| 600 | 35% | 29% | 45% | 45% |

Texture, absorption, anomalous scattering and diffuse scattering are left out. The peaks' angles have no error bar, since the learned potential's relaxed structure is too far from DFT's for their lines to be compared. Each ordering is periodic, so lines that come only from its order would be weaker, broader or absent in a disordered sample. Neutrons are strongly absorbed by natural Rh, and that absorption is left out. For these phonons DFT's structure of F2 was relaxed afresh in the learned potential, which changed it by −0.2% in volume and up to 0.78 Å in an atom's place. Only the thermal motion and expansion come from the result, which can differ from the search's structure too. With the force constants interpolated between the supercell's own wave vectors, F2 has imaginary modes down to 1.54i THz, which are left out of any sum that meets them. At q = (1/2, 1/2, 0) in the conventional cell's reciprocal axes, interpolation gives 1.54i THz, and a supercell that holds that wave vector gives 1.54i THz. So the structure may distort when cold, and values that hang on the lowest modes are unsure. For Au in F2 45% of the rms force isn't harmonic at 600 K, so that element's motion is rough from there.

## Local structure and the atoms' vibrations of polymorph F2

The phonons here are calculated in the learned interatomic potential that was used for the structure search.

Total scattering and X-ray absorption fine structure see distances between atoms, blurred by vibration. Neighbours tend to move together, so the blur is less than their separate motions would give. For two atoms joined by the unit vector d, the mean square relative displacement is σ² = d·U₁·d + d·U₂·d − 2⟨(d·u₁)(d·u₂)⟩, where U is an atom's own mean square displacement and the last term is summed over all the phonons with their phases.

Polymorph F2's values are those of ordering F2-161 (P1, 48 atoms) alone. It stands for 100% of the weight at 300 K, which is its own and that of any other orderings that weren't calculated and are assigned to it. It is periodic, so disorder among the sites isn't included.

### Polymorph F2

The phonons are the learned potential's, from a supercell of 3408 atoms and a mesh of 16×16×2 wave vectors. Distances are those of its static structure, with no thermal expansion.

#### Near contacts

Each row is a set of contacts that symmetry makes equal, in the first shell of its two elements. Two elements are listed if their shortest distance is within 1.25 times the larger of their nearest-neighbour distances. A shell ends at the widest gap in their distances that begins within 1.35 times the shortest. σ² is in Å². The last column is the share of the two atoms' separate motion at 300 K that their moving together removes.

| Pair | Length (Å) | In the primitive cell | σ² at 20 K | σ² at 100 K | σ² at 200 K | σ² at 300 K | σ² at 450 K | σ² at 600 K | Correlation |
| --- | --- | --- | --- | --- | --- | --- | --- | --- | --- |
| Ge–Rh | 2.599 | 2 | 0.0024 | 0.0031 | 0.0050 | 0.0071 | 0.0104 | 0.0138 | 41% |
| Ge–Rh | 2.599 | 2 | 0.0024 | 0.0031 | 0.0050 | 0.0071 | 0.0104 | 0.0138 | 41% |
| Ge–Rh | 2.637 | 2 | 0.0028 | 0.0046 | 0.0080 | 0.0116 | 0.0171 | 0.0227 | 34% |
| Ge–Rh | 2.637 | 2 | 0.0028 | 0.0046 | 0.0080 | 0.0116 | 0.0171 | 0.0226 | 34% |
| Ge–Rh | 2.640 | 2 | 0.0028 | 0.0046 | 0.0080 | 0.0116 | 0.0172 | 0.0228 | 33% |
| Ge–Rh | 2.640 | 2 | 0.0028 | 0.0046 | 0.0080 | 0.0116 | 0.0172 | 0.0228 | 33% |
| Ge–Rh | 2.645 | 2 | 0.0025 | 0.0033 | 0.0054 | 0.0077 | 0.0113 | 0.0150 | 29% |
| Ge–Rh | 2.645 | 2 | 0.0025 | 0.0033 | 0.0054 | 0.0077 | 0.0113 | 0.0150 | 29% |
| Ge–Rh | 2.679 | 2 | 0.0026 | 0.0038 | 0.0063 | 0.0090 | 0.0133 | 0.0176 | 35% |
| Ge–Rh | 2.679 | 2 | 0.0026 | 0.0038 | 0.0063 | 0.0090 | 0.0133 | 0.0176 | 35% |
| Ge–Rh | 2.682 | 2 | 0.0026 | 0.0037 | 0.0061 | 0.0088 | 0.0130 | 0.0172 | 35% |
| Ge–Rh | 2.682 | 2 | 0.0026 | 0.0037 | 0.0061 | 0.0088 | 0.0130 | 0.0172 | 35% |
| Ge–Rh | 2.709 | 2 | 0.0027 | 0.0043 | 0.0073 | 0.0106 | 0.0157 | 0.0208 | 25% |
| Ge–Rh | 2.709 | 2 | 0.0027 | 0.0043 | 0.0073 | 0.0106 | 0.0157 | 0.0208 | 25% |
| Ge–Rh | 2.713 | 2 | 0.0027 | 0.0042 | 0.0071 | 0.0102 | 0.0151 | 0.0200 | 25% |
| Ge–Rh | 2.713 | 2 | 0.0027 | 0.0042 | 0.0071 | 0.0102 | 0.0151 | 0.0200 | 25% |
| Ge–Rh | 2.721 | 4 | 0.0029 | 0.0047 | 0.0082 | 0.0119 | 0.0176 | 0.0233 | 12% |
| Ge–Rh | 2.722 | 4 | 0.0028 | 0.0044 | 0.0076 | 0.0110 | 0.0163 | 0.0216 | 18% |
| Ge–Rh | 2.722 | 4 | 0.0034 | 0.0070 | 0.0126 | 0.0186 | 0.0276 | 0.0367 | 6% |
| Ge–Rh | 2.722 | 4 | 0.0034 | 0.0072 | 0.0132 | 0.0194 | 0.0289 | 0.0384 | 5% |
| Rh–Rh | 2.632 | 2 | 0.0016 | 0.0020 | 0.0029 | 0.0041 | 0.0060 | 0.0078 | 61% |
| Rh–Rh | 2.632 | 2 | 0.0016 | 0.0020 | 0.0029 | 0.0041 | 0.0060 | 0.0078 | 61% |
| Rh–Rh | 2.649 | 2 | 0.0018 | 0.0023 | 0.0036 | 0.0050 | 0.0073 | 0.0097 | 60% |
| Rh–Rh | 2.649 | 2 | 0.0018 | 0.0023 | 0.0036 | 0.0050 | 0.0073 | 0.0097 | 60% |
| Rh–Rh | 2.652 | 2 | 0.0018 | 0.0024 | 0.0037 | 0.0053 | 0.0077 | 0.0102 | 59% |
| Rh–Rh | 2.652 | 2 | 0.0018 | 0.0024 | 0.0037 | 0.0053 | 0.0077 | 0.0102 | 59% |
| Rh–Rh | 2.654 | 2 | 0.0017 | 0.0020 | 0.0030 | 0.0042 | 0.0061 | 0.0080 | 41% |
| Rh–Rh | 2.654 | 2 | 0.0017 | 0.0020 | 0.0030 | 0.0042 | 0.0061 | 0.0080 | 41% |
| Rh–Rh | 2.655 | 2 | 0.0017 | 0.0020 | 0.0030 | 0.0042 | 0.0061 | 0.0080 | 41% |
| Rh–Rh | 2.655 | 2 | 0.0017 | 0.0020 | 0.0030 | 0.0042 | 0.0061 | 0.0080 | 41% |
| Rh–Rh | 2.658 | 2 | 0.0018 | 0.0024 | 0.0037 | 0.0053 | 0.0077 | 0.0102 | 68% |
| Rh–Rh | 2.658 | 2 | 0.0018 | 0.0023 | 0.0037 | 0.0052 | 0.0076 | 0.0100 | 67% |
| Rh–Rh | 2.658 | 2 | 0.0018 | 0.0024 | 0.0037 | 0.0053 | 0.0077 | 0.0102 | 68% |
| Rh–Rh | 2.658 | 2 | 0.0018 | 0.0023 | 0.0037 | 0.0052 | 0.0076 | 0.0100 | 67% |
| Rh–Rh | 2.671 | 2 | 0.0017 | 0.0021 | 0.0033 | 0.0046 | 0.0067 | 0.0088 | 52% |
| Rh–Rh | 2.671 | 2 | 0.0017 | 0.0021 | 0.0033 | 0.0046 | 0.0067 | 0.0088 | 52% |
| Rh–Rh | 2.676 | 2 | 0.0017 | 0.0020 | 0.0030 | 0.0042 | 0.0061 | 0.0080 | 35% |
| Rh–Rh | 2.676 | 2 | 0.0017 | 0.0020 | 0.0030 | 0.0042 | 0.0061 | 0.0080 | 35% |
| Rh–Rh | 2.687 | 2 | 0.0018 | 0.0021 | 0.0031 | 0.0043 | 0.0063 | 0.0083 | 33% |
| Rh–Rh | 2.687 | 2 | 0.0017 | 0.0021 | 0.0031 | 0.0043 | 0.0063 | 0.0082 | 33% |
| Rh–Rh | 2.687 | 2 | 0.0018 | 0.0021 | 0.0031 | 0.0044 | 0.0063 | 0.0083 | 34% |
| Rh–Rh | 2.687 | 2 | 0.0018 | 0.0021 | 0.0031 | 0.0044 | 0.0063 | 0.0083 | 34% |
| Rh–Rh | 2.687 | 2 | 0.0018 | 0.0021 | 0.0031 | 0.0043 | 0.0063 | 0.0083 | 33% |
| Rh–Rh | 2.687 | 2 | 0.0017 | 0.0021 | 0.0031 | 0.0043 | 0.0063 | 0.0082 | 33% |
| Rh–Rh | 2.689 | 2 | 0.0018 | 0.0021 | 0.0031 | 0.0043 | 0.0063 | 0.0083 | 33% |
| Rh–Rh | 2.689 | 2 | 0.0018 | 0.0021 | 0.0031 | 0.0044 | 0.0063 | 0.0083 | 33% |
| Rh–Rh | 2.689 | 2 | 0.0018 | 0.0021 | 0.0031 | 0.0043 | 0.0063 | 0.0083 | 33% |
| Rh–Rh | 2.689 | 2 | 0.0018 | 0.0021 | 0.0031 | 0.0043 | 0.0063 | 0.0083 | 33% |
| Rh–Rh | 2.689 | 2 | 0.0018 | 0.0021 | 0.0031 | 0.0043 | 0.0063 | 0.0083 | 33% |
| Rh–Rh | 2.689 | 2 | 0.0018 | 0.0021 | 0.0031 | 0.0044 | 0.0063 | 0.0083 | 33% |
| Rh–Rh | 2.690 | 2 | 0.0018 | 0.0021 | 0.0031 | 0.0044 | 0.0063 | 0.0083 | 33% |
| Rh–Rh | 2.690 | 2 | 0.0018 | 0.0021 | 0.0031 | 0.0044 | 0.0063 | 0.0083 | 33% |
| Rh–Rh | 2.690 | 2 | 0.0017 | 0.0022 | 0.0034 | 0.0048 | 0.0070 | 0.0093 | 73% |
| Rh–Rh | 2.690 | 2 | 0.0017 | 0.0022 | 0.0034 | 0.0048 | 0.0070 | 0.0093 | 73% |
| Rh–Rh | 2.691 | 2 | 0.0018 | 0.0021 | 0.0031 | 0.0044 | 0.0064 | 0.0084 | 33% |
| Rh–Rh | 2.691 | 2 | 0.0018 | 0.0021 | 0.0031 | 0.0044 | 0.0064 | 0.0084 | 33% |
| Rh–Rh | 2.691 | 2 | 0.0018 | 0.0021 | 0.0031 | 0.0044 | 0.0063 | 0.0083 | 32% |
| Rh–Rh | 2.691 | 2 | 0.0018 | 0.0021 | 0.0031 | 0.0044 | 0.0063 | 0.0083 | 32% |
| Rh–Rh | 2.691 | 2 | 0.0018 | 0.0021 | 0.0031 | 0.0044 | 0.0064 | 0.0084 | 33% |
| Rh–Rh | 2.692 | 2 | 0.0018 | 0.0021 | 0.0031 | 0.0044 | 0.0064 | 0.0084 | 33% |
| Rh–Rh | 2.692 | 2 | 0.0018 | 0.0021 | 0.0031 | 0.0044 | 0.0063 | 0.0083 | 33% |
| Rh–Rh | 2.692 | 2 | 0.0017 | 0.0022 | 0.0034 | 0.0049 | 0.0071 | 0.0093 | 73% |
| Rh–Rh | 2.692 | 2 | 0.0017 | 0.0022 | 0.0034 | 0.0049 | 0.0071 | 0.0093 | 73% |
| Rh–Rh | 2.692 | 2 | 0.0018 | 0.0021 | 0.0031 | 0.0044 | 0.0063 | 0.0083 | 33% |
| Rh–Rh | 2.695 | 2 | 0.0018 | 0.0021 | 0.0032 | 0.0044 | 0.0064 | 0.0084 | 35% |
| Rh–Rh | 2.695 | 2 | 0.0018 | 0.0022 | 0.0034 | 0.0048 | 0.0070 | 0.0092 | 36% |
| Rh–Rh | 2.695 | 2 | 0.0018 | 0.0022 | 0.0034 | 0.0048 | 0.0070 | 0.0092 | 36% |
| Rh–Rh | 2.695 | 2 | 0.0018 | 0.0021 | 0.0032 | 0.0044 | 0.0064 | 0.0084 | 35% |
| Rh–Rh | 2.696 | 2 | 0.0018 | 0.0021 | 0.0032 | 0.0044 | 0.0064 | 0.0085 | 35% |
| Rh–Rh | 2.696 | 2 | 0.0018 | 0.0021 | 0.0032 | 0.0044 | 0.0064 | 0.0085 | 35% |
| Rh–Rh | 2.706 | 2 | 0.0019 | 0.0024 | 0.0038 | 0.0054 | 0.0079 | 0.0105 | 32% |
| Rh–Rh | 2.706 | 2 | 0.0019 | 0.0024 | 0.0038 | 0.0054 | 0.0079 | 0.0105 | 32% |
| Rh–Rh | 2.721 | 4 | 0.0019 | 0.0024 | 0.0038 | 0.0054 | 0.0079 | 0.0105 | 44% |
| Rh–Rh | 2.721 | 4 | 0.0019 | 0.0022 | 0.0034 | 0.0048 | 0.0071 | 0.0093 | 28% |
| Rh–Rh | 2.721 | 4 | 0.0018 | 0.0023 | 0.0035 | 0.0049 | 0.0072 | 0.0095 | 33% |
| Rh–Rh | 2.721 | 4 | 0.0018 | 0.0022 | 0.0034 | 0.0047 | 0.0069 | 0.0091 | 28% |
| Rh–Rh | 2.721 | 4 | 0.0018 | 0.0022 | 0.0034 | 0.0049 | 0.0071 | 0.0093 | 29% |
| Rh–Rh | 2.721 | 4 | 0.0018 | 0.0022 | 0.0034 | 0.0047 | 0.0069 | 0.0091 | 27% |
| Rh–Rh | 2.721 | 4 | 0.0018 | 0.0022 | 0.0034 | 0.0047 | 0.0069 | 0.0091 | 29% |
| Rh–Rh | 2.721 | 4 | 0.0018 | 0.0022 | 0.0035 | 0.0049 | 0.0071 | 0.0094 | 40% |
| Rh–Rh | 2.721 | 4 | 0.0018 | 0.0022 | 0.0034 | 0.0048 | 0.0069 | 0.0092 | 27% |
| Rh–Rh | 2.721 | 4 | 0.0019 | 0.0023 | 0.0036 | 0.0051 | 0.0074 | 0.0097 | 34% |
| Rh–Rh | 2.721 | 4 | 0.0018 | 0.0022 | 0.0034 | 0.0048 | 0.0070 | 0.0093 | 42% |
| Rh–Rh | 2.721 | 4 | 0.0018 | 0.0022 | 0.0034 | 0.0048 | 0.0070 | 0.0092 | 27% |
| Rh–Rh | 2.721 | 4 | 0.0018 | 0.0022 | 0.0035 | 0.0049 | 0.0071 | 0.0093 | 50% |
| Rh–Rh | 2.721 | 4 | 0.0018 | 0.0022 | 0.0034 | 0.0047 | 0.0069 | 0.0091 | 28% |
| Rh–Au | 2.822 | 2 | 0.0017 | 0.0024 | 0.0040 | 0.0058 | 0.0086 | 0.0114 | 35% |
| Rh–Au | 2.822 | 2 | 0.0017 | 0.0024 | 0.0040 | 0.0058 | 0.0086 | 0.0114 | 35% |
| Rh–Au | 2.828 | 2 | 0.0018 | 0.0028 | 0.0047 | 0.0068 | 0.0101 | 0.0133 | 40% |
| Rh–Au | 2.828 | 2 | 0.0018 | 0.0028 | 0.0047 | 0.0068 | 0.0101 | 0.0133 | 40% |
| Rh–Au | 2.852 | 2 | 0.0017 | 0.0026 | 0.0043 | 0.0062 | 0.0092 | 0.0122 | 31% |
| Rh–Au | 2.852 | 2 | 0.0017 | 0.0026 | 0.0043 | 0.0062 | 0.0092 | 0.0122 | 31% |
| Rh–Au | 2.854 | 2 | 0.0018 | 0.0028 | 0.0048 | 0.0070 | 0.0103 | 0.0136 | 36% |
| Rh–Au | 2.854 | 2 | 0.0018 | 0.0028 | 0.0048 | 0.0070 | 0.0103 | 0.0136 | 36% |
| Au–Au | 2.721 | 4 | 0.0013 | 0.0021 | 0.0036 | 0.0053 | 0.0078 | 0.0103 | 74% |
| Au–Au | 2.721 | 4 | 0.0012 | 0.0018 | 0.0030 | 0.0043 | 0.0064 | 0.0084 | 55% |
| Au–Au | 2.721 | 4 | 0.0012 | 0.0018 | 0.0030 | 0.0044 | 0.0065 | 0.0086 | 58% |
| Au–Au | 2.721 | 4 | 0.0013 | 0.0021 | 0.0035 | 0.0051 | 0.0076 | 0.0101 | 72% |
| Au–Au | 2.721 | 4 | 0.0013 | 0.0020 | 0.0035 | 0.0051 | 0.0076 | 0.0101 | 71% |
| Au–Au | 2.768 | 2 | 0.0016 | 0.0028 | 0.0050 | 0.0073 | 0.0108 | 0.0144 | 69% |
| Au–Au | 2.768 | 2 | 0.0016 | 0.0028 | 0.0050 | 0.0073 | 0.0108 | 0.0144 | 69% |
| Au–Au | 2.772 | 2 | 0.0016 | 0.0028 | 0.0050 | 0.0074 | 0.0110 | 0.0146 | 69% |
| Au–Au | 2.772 | 2 | 0.0016 | 0.0028 | 0.0050 | 0.0074 | 0.0110 | 0.0146 | 69% |
| Au–Au | 2.774 | 2 | 0.0016 | 0.0029 | 0.0051 | 0.0075 | 0.0112 | 0.0149 | 74% |
| Au–Au | 2.774 | 2 | 0.0016 | 0.0029 | 0.0051 | 0.0075 | 0.0112 | 0.0149 | 74% |
| Au–Au | 2.777 | 2 | 0.0016 | 0.0029 | 0.0052 | 0.0077 | 0.0114 | 0.0151 | 74% |
| Au–Au | 2.777 | 2 | 0.0016 | 0.0029 | 0.0052 | 0.0077 | 0.0114 | 0.0151 | 74% |
| Au–Au | 2.918 | 2 | 0.0019 | 0.0042 | 0.0078 | 0.0115 | 0.0171 | 0.0228 | 27% |
| Au–Au | 2.918 | 2 | 0.0019 | 0.0042 | 0.0078 | 0.0115 | 0.0171 | 0.0228 | 27% |
| Au–Au | 2.922 | 2 | 0.0020 | 0.0043 | 0.0080 | 0.0118 | 0.0176 | 0.0234 | 28% |
| Au–Au | 2.922 | 2 | 0.0020 | 0.0043 | 0.0080 | 0.0118 | 0.0176 | 0.0234 | 28% |
| Au–Au | 2.948 | 2 | 0.0021 | 0.0046 | 0.0086 | 0.0127 | 0.0190 | 0.0252 | 29% |
| Au–Au | 2.948 | 2 | 0.0021 | 0.0046 | 0.0086 | 0.0127 | 0.0189 | 0.0252 | 29% |
| Au–Au | 2.949 | 2 | 0.0021 | 0.0046 | 0.0085 | 0.0126 | 0.0189 | 0.0251 | 27% |
| Au–Au | 2.949 | 2 | 0.0021 | 0.0046 | 0.0085 | 0.0126 | 0.0188 | 0.0251 | 27% |

Where a shell is narrow, a measurement sees its thermal σ² and the static variance of its lengths added together. By kind, and split at any gap of over 0.2 Å, these are:

| Pair | Contacts in the primitive cell | Mean length (Å) | Static variance (Å²) | Thermal σ² at 20 K (Å²) | At 300 K | Range of lengths (Å) | Range of σ² at 300 K |
| --- | --- | --- | --- | --- | --- | --- | --- |
| Ge–Rh | 48 | 2.683 | 0.0017 | 0.0028 | 0.0115 | 2.599 to 2.722 | 0.0071 to 0.0194 |
| Rh–Rh | 160 | 2.694 | 0.0006 | 0.0018 | 0.0047 | 2.632 to 2.721 | 0.0041 to 0.0054 |
| Rh–Au | 16 | 2.839 | 0.0002 | 0.0018 | 0.0065 | 2.822 to 2.854 | 0.0058 to 0.0070 |
| Au–Au | 52 | 2.803 | 0.0082 | 0.0016 | 0.0079 | 2.721 to 2.949 | 0.0043 to 0.0127 |

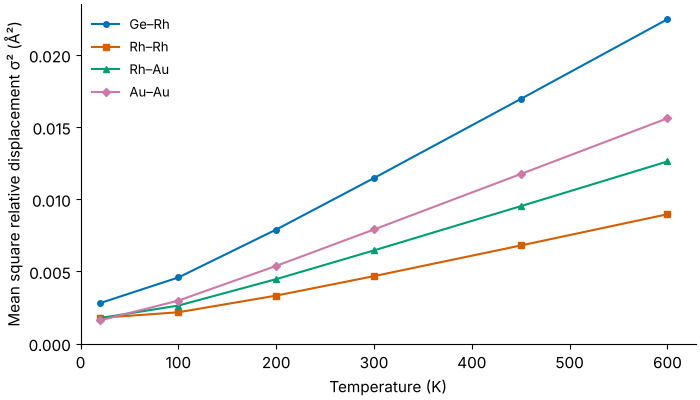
The mean σ² of each kind of near contact in F2. A stiff bond has a small value that rises slowly.

#### Pair distribution

Every pair within 13.5 Å adds a Gaussian of variance σ² at its distance. With ρᵢⱼ(r) the pairs of two elements per Å and per atom, each counted from both of its atoms, ρ the atoms per Å³ and w an element's weight, G(r) = Σ wᵢ·wⱼ·ρᵢⱼ(r)/(⟨w⟩²·r) − 4πr·ρ. Here ρ = 1/14.868. For X-rays w is taken as the atomic number, and for neutrons it is the natural element's scattering length in pymatgen's table. At 300 K, in 1/Å²:

| r (Å) | X-rays | neutrons |
| --- | --- | --- |
| 1.20 | −1.01 | −1.01 |
| 1.30 | −1.10 | −1.10 |
| 1.40 | −1.18 | −1.18 |
| 1.50 | −1.27 | −1.27 |
| 1.60 | −1.35 | −1.35 |
| 1.70 | −1.44 | −1.44 |
| 1.80 | −1.52 | −1.52 |
| 1.90 | −1.61 | −1.61 |
| 2.00 | −1.69 | −1.69 |
| 2.10 | −1.77 | −1.77 |
| 2.20 | −1.86 | −1.86 |
| 2.30 | −1.94 | −1.93 |
| 2.40 | −1.96 | −1.89 |
| 2.50 | −1.35 | −0.86 |
| 2.60 | 4.74 | 6.02 |
| 2.70 | 15.26 | 15.50 |
| 2.80 | 8.39 | 7.24 |
| 2.90 | 1.77 | 0.74 |
| 3.00 | −0.71 | −1.33 |
| 3.10 | −2.03 | −2.25 |
| 3.20 | −2.60 | −2.64 |
| 3.30 | −2.75 | −2.76 |
| 3.40 | −2.78 | −2.78 |
| 3.50 | −2.70 | −2.69 |
| 3.60 | −2.29 | −2.23 |
| 3.70 | −0.70 | −0.59 |
| 3.80 | 1.78 | 1.80 |
| 3.90 | 1.00 | 0.84 |
| 4.00 | −1.77 | −1.98 |
| 4.10 | −2.80 | −2.98 |
| 4.20 | −3.01 | −3.19 |
| 4.30 | −3.16 | −3.27 |
| 4.40 | −2.84 | −2.83 |
| 4.50 | −0.67 | −0.14 |
| 4.60 | 5.94 | 7.55 |
| 4.70 | 10.85 | 12.02 |
| 4.80 | 6.41 | 5.36 |
| 4.90 | 1.44 | −0.15 |
| 5.00 | −1.37 | −2.34 |
| 5.10 | −2.69 | −3.10 |
| 5.20 | −2.93 | −2.83 |
| 5.30 | −0.71 | −0.14 |
| 5.40 | 2.47 | 2.77 |
| 5.50 | 0.58 | 0.19 |
| 5.60 | −2.35 | −2.83 |
| 5.70 | −2.99 | −3.27 |
| 5.80 | −2.53 | −2.45 |
| 5.90 | −0.41 | 0.02 |
| 6.00 | 3.83 | 4.30 |
| 6.10 | 5.54 | 5.52 |
| 6.20 | 0.65 | 0.07 |
| 6.30 | −2.73 | −3.29 |
| 6.40 | −3.46 | −3.78 |
| 6.50 | −2.69 | −2.69 |
| 6.60 | −1.48 | −1.30 |
| 6.70 | −2.62 | −2.75 |
| 6.80 | −3.74 | −4.01 |
| 6.90 | −2.96 | −2.80 |
| 7.00 | 1.01 | 2.12 |
| 7.10 | 8.63 | 10.50 |
| 7.20 | 10.55 | 11.22 |
| 7.30 | 4.56 | 3.30 |
| 7.40 | 0.54 | −1.09 |
| 7.50 | −1.05 | −2.30 |
| 7.60 | −2.00 | −2.82 |
| 7.70 | −2.66 | −3.04 |
| 7.80 | −4.02 | −4.00 |
| 7.90 | −3.70 | −3.26 |
| 8.00 | −0.77 | 0.00 |

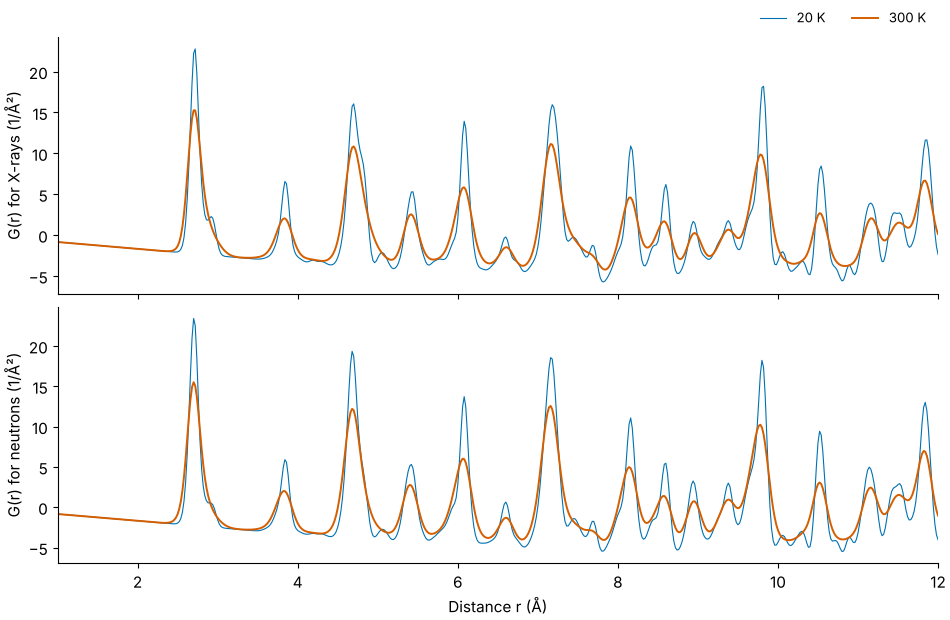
The reduced pair distribution function of F2 at 20 and 300 K, weighted for X-rays and for neutrons. The peaks' widths come from harmonic vibration alone, with no instrument's blur.

#### Kinetic energies and isotopes

An atom's kinetic energy K is half of its share of every mode's energy, and its mean force constant is its mass times its mean square angular frequency. K exceeds the classical 3kT/2 by an amount that, when hot, goes as the force constant over the mass, so among one element's sites the stiffest draws the heavy isotopes most. Modes too soft to count elsewhere are given their classical energy here. For a nominal isotope one unit heavier than the element's mean mass m, whether or not it has one, ln β = (K/kT − 3/2)/(m + 1), to first order in the mass. For the first site below at 300 K that is (40.657/25.852 − 1.5)/(72.63 + 1) = 0.99×10⁻³. Between two phases at equilibrium the difference of their 1000 ln β is the vibrational part of the fractionation, per thousand. In the heaviest elements the nucleus's size matters more.

| Element | Atoms | Nearest neighbour (Å) | K at 20 K (meV) | K at 300 K | K at 600 K | Force constant (N/m) | 1000 ln β at 300 K | At 600 K |
| --- | --- | --- | --- | --- | --- | --- | --- | --- |
| Ge | 1 | 2.599 | 14.350 | 40.657 | 78.504 | 110 | 0.99 | 0.25 |
| Ge | 1 | 2.637 | 13.728 | 40.471 | 78.409 | 99 | 0.89 | 0.22 |
| Ge | 1 | 2.640 | 13.703 | 40.466 | 78.407 | 98 | 0.89 | 0.22 |
| Ge | 1 | 2.645 | 13.937 | 40.527 | 78.438 | 102 | 0.92 | 0.23 |
| Rh | 1 | 2.599 | 15.347 | 40.993 | 78.676 | 183 | 0.82 | 0.21 |
| Rh | 1 | 2.691 | 15.896 | 41.026 | 78.692 | 186 | 0.84 | 0.21 |
| Rh | 1 | 2.654 | 15.940 | 41.061 | 78.710 | 189 | 0.85 | 0.21 |
| Rh | 1 | 2.687 | 16.006 | 41.057 | 78.707 | 188 | 0.85 | 0.21 |
| Rh | 1 | 2.654 | 16.107 | 41.104 | 78.731 | 192 | 0.87 | 0.22 |
| Rh | 1 | 2.687 | 16.023 | 41.062 | 78.710 | 189 | 0.85 | 0.21 |
| Rh | 1 | 2.687 | 16.072 | 41.083 | 78.720 | 191 | 0.86 | 0.22 |
| Rh | 1 | 2.652 | 14.954 | 40.900 | 78.629 | 176 | 0.79 | 0.20 |
| Rh | 1 | 2.690 | 16.018 | 41.059 | 78.708 | 189 | 0.85 | 0.21 |
| Rh | 1 | 2.645 | 15.247 | 40.921 | 78.639 | 177 | 0.80 | 0.20 |
| Rh | 1 | 2.649 | 15.183 | 40.955 | 78.657 | 180 | 0.81 | 0.20 |
| Rh | 1 | 2.676 | 16.083 | 41.082 | 78.720 | 191 | 0.86 | 0.22 |
| Rh | 1 | 2.652 | 15.679 | 41.162 | 78.764 | 198 | 0.89 | 0.22 |
| Rh | 1 | 2.637 | 15.240 | 41.050 | 78.706 | 188 | 0.85 | 0.21 |
| Rh | 1 | 2.687 | 16.056 | 41.073 | 78.715 | 190 | 0.85 | 0.22 |
| Rh | 1 | 2.599 | 15.347 | 40.993 | 78.676 | 183 | 0.82 | 0.21 |
| Rh | 1 | 2.691 | 15.897 | 41.027 | 78.692 | 186 | 0.84 | 0.21 |
| Rh | 1 | 2.654 | 15.942 | 41.062 | 78.710 | 189 | 0.85 | 0.21 |
| Rh | 1 | 2.687 | 16.007 | 41.057 | 78.707 | 188 | 0.85 | 0.21 |
| Rh | 1 | 2.655 | 16.112 | 41.106 | 78.733 | 193 | 0.87 | 0.22 |
| Rh | 1 | 2.632 | 16.362 | 41.381 | 78.876 | 216 | 0.97 | 0.25 |
| Rh | 1 | 2.687 | 16.023 | 41.062 | 78.710 | 189 | 0.85 | 0.21 |
| Rh | 1 | 2.676 | 16.350 | 41.155 | 78.757 | 197 | 0.88 | 0.22 |
| Rh | 1 | 2.652 | 14.955 | 40.900 | 78.629 | 176 | 0.79 | 0.20 |
| Rh | 1 | 2.658 | 15.531 | 41.125 | 78.745 | 195 | 0.87 | 0.22 |
| Rh | 1 | 2.689 | 15.936 | 41.039 | 78.698 | 187 | 0.84 | 0.21 |
| Rh | 1 | 2.645 | 15.248 | 40.921 | 78.639 | 177 | 0.80 | 0.20 |
| Rh | 1 | 2.658 | 15.509 | 41.123 | 78.744 | 195 | 0.87 | 0.22 |
| Rh | 1 | 2.649 | 15.183 | 40.955 | 78.657 | 180 | 0.81 | 0.20 |
| Rh | 1 | 2.676 | 16.083 | 41.082 | 78.720 | 191 | 0.86 | 0.22 |
| Rh | 1 | 2.637 | 15.240 | 41.050 | 78.706 | 188 | 0.85 | 0.21 |
| Rh | 1 | 2.687 | 16.066 | 41.075 | 78.716 | 190 | 0.86 | 0.22 |
| Au | 1 | 2.721 | 9.657 | 39.701 | 78.020 | 145 | 0.18 | 0.05 |
| Au | 1 | 2.721 | 10.452 | 39.833 | 78.087 | 166 | 0.21 | 0.05 |
| Au | 1 | 2.721 | 10.489 | 39.838 | 78.089 | 167 | 0.21 | 0.05 |
| Au | 1 | 2.772 | 8.961 | 39.595 | 77.967 | 129 | 0.16 | 0.04 |
| Au | 1 | 2.721 | 9.656 | 39.706 | 78.023 | 146 | 0.18 | 0.05 |
| Au | 1 | 2.721 | 9.701 | 39.715 | 78.027 | 147 | 0.18 | 0.05 |
| Au | 1 | 2.721 | 9.657 | 39.701 | 78.020 | 145 | 0.18 | 0.05 |
| Au | 1 | 2.721 | 10.409 | 39.822 | 78.081 | 164 | 0.20 | 0.05 |
| Au | 1 | 2.721 | 10.422 | 39.825 | 78.083 | 165 | 0.20 | 0.05 |
| Au | 1 | 2.768 | 9.025 | 39.608 | 77.973 | 131 | 0.16 | 0.04 |
| Au | 1 | 2.721 | 9.656 | 39.706 | 78.023 | 146 | 0.18 | 0.05 |
| Au | 1 | 2.721 | 9.701 | 39.714 | 78.027 | 147 | 0.18 | 0.05 |

### Limits

As a test, six supercells were drawn from the harmonic phonons' own distribution of displacements, with zero-point motion. This is the rms force that the harmonic constants miss in them, as a share of the whole, at the first of 100, 300 and 600 K where it passes 40%. The test's supercell is smaller than the phonons', and has harmonic constants of its own. A large share need not shift an element's mean frequency much.

| T (K) | All atoms of F2 | Rh | Au | Ge |
| --- | --- | --- | --- | --- |
| 600 | 35% | 29% | 45% | 45% |

The motion is harmonic, so the peaks are symmetric. These values have no error bar of their own. For these phonons DFT's structure of F2 was relaxed afresh in the learned potential, which changed it by −0.2% in volume and up to 0.78 Å in an atom's place. The phonons are those of the result, which can differ from the search's structure too. With the force constants interpolated between the supercell's own wave vectors, F2 has imaginary modes down to 1.54i THz, which are left out of any sum that meets them. At q = (1/2, 1/2, 0) in the conventional cell's reciprocal axes, interpolation gives 1.54i THz, and a supercell that holds that wave vector gives 1.54i THz. So the structure may distort when cold, and values that hang on the lowest modes are unsure. For Au in F2 45% of the rms force isn't harmonic at 600 K, so that element's motion is rough from there. Neutrons are strongly absorbed by natural Rh, and that absorption is left out.
